# Simulated properties of LiAgH2O2, polymorph S33

The nominal charges in LiAgH2O2 are Li +1, Ag +1, H +1 and O -2. A structure search gave the polymorphs and their orderings their names. “The learned potential” is the interatomic potential of that search. These logs supplement a report on the compound, whose other calculations supply the inputs that aren't derived here.

S33, an ordered state, as relaxed in r²SCAN+rVV10 with no U, in fractional coordinates:
P1; a 5.553, b 7.095, c 11.838, α 89.5, β 89.4, γ 73.1
Li 0.012 0.105 0.417
Li 0.513 0.107 0.330
Li 0.463 0.880 0.174
Li 0.957 0.877 0.084
Li 0.037 0.096 0.920
Li 0.546 0.099 0.826
Li 0.452 0.876 0.668
Li 0.944 0.874 0.573
Ag 0.725 0.510 0.306
Ag 0.253 0.473 0.191
Ag 0.760 0.470 0.057
Ag 0.219 0.509 0.441
Ag 0.747 0.499 0.805
Ag 0.256 0.473 0.690
Ag 0.743 0.471 0.555
Ag 0.236 0.505 0.940
H 0.309 0.176 0.033
H 0.325 0.821 0.464
H 0.651 0.161 0.029
H 0.669 0.801 0.460
H 0.142 0.162 0.213
H 0.183 0.801 0.287
H 0.793 0.181 0.211
H 0.836 0.824 0.289
H 0.289 0.179 0.536
H 0.333 0.809 0.993
H 0.635 0.160 0.537
H 0.682 0.801 0.969
H 0.161 0.161 0.722
H 0.088 0.814 0.768
H 0.821 0.170 0.709
H 0.449 0.814 0.846
O 0.309 0.165 0.191
O 0.179 0.780 0.205
O 0.816 0.162 0.055
O 0.677 0.778 0.050
O 0.294 0.202 0.454
O 0.161 0.817 0.437
O 0.799 0.203 0.293
O 0.668 0.820 0.310
O 0.324 0.164 0.692
O 0.163 0.779 0.694
O 0.803 0.163 0.555
O 0.660 0.778 0.542
O 0.321 0.197 0.952
O 0.182 0.812 0.951
O 0.837 0.190 0.791
O 0.615 0.810 0.817
Li has 4 O at 1.87–1.99 Å; Ag has 2 O at 2.09–2.12 Å; H has 1 O at 0.97–0.98 Å.
By those neighbours, the Li polyhedra share corners and edges with one another and form sheets; no two Ag share an anion; no two H share an anion. All the bonds between cations and anions together form a three-dimensional network.

A calculation below may use another cell or other axes, or relax the structure again.

## Thermal expansion and heat capacity of polymorph S33

The phonons here are calculated in the learned interatomic potential that was used for the structure search.

A harmonic crystal doesn't expand. A real one does because its frequencies change with strain, so that straining it can lower the phonons' free energy at the cost of some elastic energy. Two routes are taken. The first expands to first order about the static structure, which gives every direction. The second finds the least of the free energy over several volumes, which also gives the bulk modulus against temperature, but it keeps the static shape of the cell at each volume. Neither includes the change of frequency that the phonons' own amplitudes bring.

### Polymorph S33

The structure (P1, 48 atoms) was taken from DFT and relaxed again in the learned potential, since phonons need a structure at rest in the forces that are used. Its volume went from 9.294 to 9.518 Å³ per atom, a change of 2.4%, and the furthest that an atom moved within the cell was 0.131 Å. The conventional cell is then a = 5.669, b = 7.046 and c = 11.955 Å, with α = 89.5°, β = 89.1° and γ = 73.1°.

The force constants come from moving each of the 48 atoms of the primitive cell by ±0.02 Å along three axes, in a supercell of 576 atoms whose shortest repeat is 19.0 Å. On a mesh of 10×8×4 wave vectors, which avoids Γ, the frequencies reach 113.19 THz and average 23.68 THz. The lowest is 0.30 THz, so none is imaginary.

The mesh's modes are spread as follows, per atom of the crystal. Each mode is divided among the elements by their shares of its kinetic energy.

| Frequency (THz) | All | H | Li | O | Ag |
| --- | --- | --- | --- | --- | --- |
| 0.00 to 3.77 | 0.5542 | 0.0069 | 0.0125 | 0.0868 | 0.4479 |
| 3.77 to 7.55 | 0.3760 | 0.0236 | 0.0470 | 0.2900 | 0.0154 |
| 7.55 to 11.32 | 0.3573 | 0.0172 | 0.0962 | 0.2392 | 0.0047 |
| 11.32 to 15.09 | 0.4921 | 0.0214 | 0.2054 | 0.2448 | 0.0205 |
| 15.09 to 18.87 | 0.2803 | 0.0593 | 0.1191 | 0.0912 | 0.0108 |
| 18.87 to 22.64 | 0.1068 | 0.0840 | 0.0135 | 0.0092 | 0.0002 |
| 22.64 to 26.41 | 0.0833 | 0.0785 | 0.0013 | 0.0034 | 0.0001 |
| 26.41 to 30.19 | 0.2500 | 0.2368 | 0.0035 | 0.0095 | 0.0002 |
| 30.19 to 33.96 | 0.1667 | 0.1586 | 0.0016 | 0.0064 | 0.0001 |
| 101.88 to 105.65 | 0.0602 | 0.0565 | 0.0000 | 0.0037 | 0.0000 |
| 105.65 to 109.43 | 0.1065 | 0.1001 | 0.0000 | 0.0064 | 0.0000 |
| 109.43 to 113.20 | 0.1667 | 0.1571 | 0.0000 | 0.0095 | 0.0000 |

#### Heat capacity and entropy

With x = hν/kT, a mode adds k·x²eˣ/(eˣ − 1)² to the heat capacity, k[x/(eˣ − 1) − ln(1 − e⁻ˣ)] to the entropy, and hν/2 + kT ln(1 − e⁻ˣ) to the free energy. These are averaged over the mesh, and given per atom. The mean square frequency is 1550.40 THz², which corresponds to a Debye temperature of (h/k)·√(5⟨ν²⟩/3) = 2440 K.

| T (K) | Free energy (meV) | Energy (meV) | Entropy (k) | Cv (k) | Cv (J/(g K)) |
| --- | --- | --- | --- | --- | --- |
| 0 | 146.88 | 146.88 | 0.0000 | 0.0000 | 0.0000 |
| 30 | 146.81 | 147.06 | 0.0946 | 0.2174 | 0.0729 |
| 40 | 146.70 | 147.29 | 0.1729 | 0.3301 | 0.1107 |
| 50 | 146.51 | 147.62 | 0.2574 | 0.4288 | 0.1437 |
| 75 | 145.73 | 148.78 | 0.4724 | 0.6400 | 0.2145 |
| 100 | 144.48 | 150.36 | 0.6828 | 0.8293 | 0.2780 |
| 125 | 142.79 | 152.34 | 0.8871 | 1.0066 | 0.3374 |
| 150 | 140.66 | 154.69 | 1.0853 | 1.1702 | 0.3923 |
| 200 | 135.17 | 160.36 | 1.4619 | 1.4511 | 0.4864 |
| 250 | 128.11 | 167.11 | 1.8107 | 1.6749 | 0.5614 |
| 300 | 119.60 | 174.73 | 2.1324 | 1.8520 | 0.6208 |
| 350 | 109.77 | 183.02 | 2.4288 | 1.9920 | 0.6677 |
| 400 | 98.70 | 191.85 | 2.7023 | 2.1030 | 0.7049 |
| 450 | 86.51 | 201.11 | 2.9553 | 2.1914 | 0.7346 |
| 500 | 73.26 | 210.71 | 3.1900 | 2.2627 | 0.7585 |
| 600 | 43.91 | 230.70 | 3.6126 | 2.3694 | 0.7942 |
| 700 | 11.15 | 251.46 | 3.9838 | 2.4457 | 0.8198 |
| 800 | −24.63 | 272.80 | 4.3144 | 2.5046 | 0.8396 |
| 900 | −63.11 | 294.60 | 4.6123 | 2.5531 | 0.8558 |
| 1000 | −104.05 | 316.78 | 4.8835 | 2.5946 | 0.8697 |

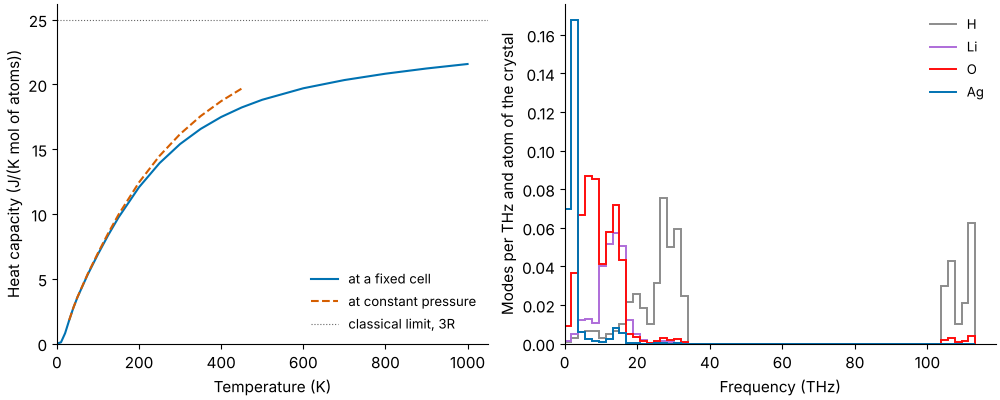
The lattice's heat capacity in S33 (left), and the density of the phonons from which it comes, divided among the elements by their shares of each mode's kinetic energy (right). The curve at constant pressure ends before the strain from warming passes 1.7% in the mean or 3% in one direction.

#### Stiffness

The cell was strained by ±0.6% in each of the six Voigt directions, with shears as engineering strains, and its atoms were relaxed each time. x, y and z are the Cartesian axes in which the conventional cell's unit vectors are a = (1.000, 0.000, 0.000), b = (0.291, 0.957, 0.000), c = (0.015, 0.004, 1.000). Stresses are in GPa, and positive in tension.

| Strain | xx | yy | zz | yz | xz | xy | Energy (meV/atom) | Largest shift (Å) |
| --- | --- | --- | --- | --- | --- | --- | --- | --- |
| +xx | 0.294 | 0.121 | 0.042 | 0.001 | −0.009 | 0.031 | 0.054 | 0.028 |
| −xx | −0.320 | −0.130 | −0.053 | 0.000 | 0.009 | −0.029 | 0.057 | 0.023 |
| +yy | 0.116 | 0.873 | 0.109 | 0.000 | −0.002 | 0.050 | 0.158 | 0.023 |
| −yy | −0.134 | −0.923 | −0.124 | 0.001 | −0.001 | −0.050 | 0.164 | 0.023 |
| +zz | 0.038 | 0.106 | 0.381 | 0.004 | −0.007 | 0.010 | 0.070 | 0.045 |
| −zz | −0.055 | −0.126 | −0.437 | −0.003 | 0.004 | −0.004 | 0.077 | 0.029 |
| +yz | 0.000 | −0.001 | 0.003 | 0.092 | −0.001 | −0.002 | 0.017 | 0.009 |
| −yz | −0.001 | 0.000 | −0.003 | −0.091 | −0.001 | 0.004 | 0.017 | 0.009 |
| +xz | −0.011 | −0.001 | −0.006 | 0.001 | 0.053 | 0.002 | 0.010 | 0.036 |
| −xz | 0.006 | −0.002 | 0.001 | 0.000 | −0.055 | 0.000 | 0.011 | 0.031 |
| +xy | 0.029 | 0.048 | 0.005 | −0.002 | 0.000 | 0.058 | 0.011 | 0.012 |
| −xy | −0.031 | −0.050 | −0.006 | 0.003 | −0.001 | −0.056 | 0.011 | 0.013 |

Each column of the stiffness is the difference between two such stresses over 0.012. So C₁₁ = (0.294 − (−0.320))/0.012 = 51.2 GPa. Making the matrix symmetric and giving it the relaxed structure's symmetry changes no entry by more than 0.2 GPa.

| C (GPa) | xx | yy | zz | yz | xz | xy |
| --- | --- | --- | --- | --- | --- | --- |
| xx | 51.2 | 20.9 | 7.9 | 0.1 | −1.4 | 5.0 |
| yy | 20.9 | 149.7 | 19.4 | −0.1 | 0.0 | 8.2 |
| zz | 7.9 | 19.4 | 68.2 | 0.5 | −0.8 | 1.0 |
| yz | 0.1 | −0.1 | 0.5 | 15.3 | 0.0 | −0.5 |
| xz | −1.4 | 0.0 | −0.8 | 0.0 | 9.0 | 0.1 |
| xy | 5.0 | 8.2 | 1.0 | −0.5 | 0.1 | 9.5 |

Its least eigenvalue is 8.5 GPa, so it resists every strain. Its inverse is the compliance S, and one over the sum of S's upper left nine entries is the static bulk modulus under even pressure, 30.2 GPa.

#### Grüneisen parameters

The force constants were calculated again in each of the twelve strained cells. A mode with eigenvector e and angular frequency ω then has γᵢ = −⟨e|∂D/∂εᵢ|e⟩/(2ω²) = −∂ln ω/∂εᵢ, where D is the dynamical matrix, and its volume parameter is the mean of γ along x, y and z. The optical modes at Γ are these. Modes within 0.005 THz share their mean. No separate long-range electric term is added to the phonons, so the splitting of longitudinal from transverse optical modes is missing at Γ and rough near it.

| Mode | THz | Mostly | γ xx | γ yy | γ zz | γ volume |
| --- | --- | --- | --- | --- | --- | --- |
| 4 | 1.09 | Ag 79% | 6.41 | 3.04 | 4.84 | 4.76 |
| 5 | 1.16 | Ag 83% | 4.18 | 0.46 | 0.74 | 1.79 |
| 6 | 1.50 | Ag 75% | 0.81 | 1.92 | 0.58 | 1.10 |
| 7 | 1.50 | Ag 74% | 0.23 | 1.28 | 0.21 | 0.57 |
| 8 | 1.65 | Ag 92% | 2.94 | −0.68 | −0.91 | 0.45 |
| 9 | 1.67 | Ag 90% | 6.95 | 3.39 | 5.70 | 5.35 |
| 10 | 2.14 | Ag 96% | 3.79 | 0.68 | 1.32 | 1.93 |
| 11 | 2.17 | Ag 97% | 4.88 | 0.77 | 2.42 | 2.69 |
| 12 | 2.21 | Ag 97% | 4.35 | 0.37 | 1.48 | 2.07 |
| 13 | 2.32 | Ag 95% | 4.63 | 0.54 | 2.03 | 2.40 |
| 14 | 2.36 | Ag 75% | 0.77 | 2.27 | 0.70 | 1.24 |
| 15 | 2.40 | Ag 79% | 0.51 | 1.61 | 0.85 | 0.99 |
| 16 | 2.45 | Ag 92% | 1.05 | 1.09 | 5.29 | 2.48 |
| 17 | 2.48 | Ag 93% | 0.62 | 1.01 | 4.35 | 1.99 |
| 18 | 2.55 | Ag 87% | 0.96 | 1.33 | 2.76 | 1.68 |
| 19 | 2.58 | Ag 85% | 1.44 | 1.38 | 2.52 | 1.78 |
| 20 | 2.72 | Ag 83% | 0.97 | 2.11 | 1.79 | 1.62 |
| 21 | 2.75 | Ag 87% | 0.61 | 1.28 | 1.85 | 1.25 |
| 22 | 2.77 | Ag 86% | 0.56 | 1.23 | 1.72 | 1.17 |
| 23 | 3.17 | Ag 88% | 1.08 | 1.09 | 6.75 | 2.97 |
| 24 | 3.23 | Ag 78% | 1.13 | 0.99 | 5.86 | 2.66 |
| 25 | 3.24 | O 46% | 1.58 | 1.00 | 5.88 | 2.82 |
| 26 | 3.55 | O 54% | 1.01 | 1.11 | 2.60 | 1.57 |
| 27 | 3.73 | O 62% | 2.46 | 1.53 | 4.10 | 2.70 |
| 28 | 3.78 | O 60% | 0.66 | 0.80 | 1.03 | 0.83 |
| 29 | 3.84 | O 61% | 0.76 | 0.33 | 1.07 | 0.72 |
| 30 | 3.93 | O 63% | 1.39 | 1.00 | 2.17 | 1.52 |
| 31 | 4.04 | O 78% | 0.29 | 0.17 | 0.53 | 0.33 |
| 32 | 4.58 | O 78% | 2.10 | 2.42 | 5.74 | 3.42 |
| 33 | 4.90 | O 75% | 1.60 | 1.92 | 5.45 | 2.99 |
| 34 | 5.39 | O 72% | 0.49 | 0.49 | 2.05 | 1.01 |
| 35 | 5.61 | O 73% | 0.35 | −0.18 | 4.42 | 1.53 |
| 36 | 5.69 | O 83% | 0.15 | 0.13 | 0.36 | 0.21 |
| 37 | 5.91 | O 78% | 0.55 | 0.36 | 1.46 | 0.79 |
| 38 | 5.97 | O 80% | 0.35 | 0.10 | 0.74 | 0.39 |
| 39 | 6.27 | O 80% | 0.97 | 0.43 | 1.47 | 0.96 |
| 40 | 6.70 | O 79% | 0.57 | 0.26 | 1.25 | 0.69 |
| 41 | 6.84 | O 84% | 1.11 | 0.11 | 1.89 | 1.04 |
| 42 | 6.96 | O 82% | 1.05 | 0.16 | 1.46 | 0.89 |
| 43 | 7.17 | O 81% | 0.89 | 0.04 | 1.02 | 0.65 |
| 44 | 7.37 | O 80% | 1.20 | 0.13 | 0.66 | 0.66 |
| 45 | 7.64 | O 84% | 1.25 | 0.49 | 1.20 | 0.98 |
| 46 | 7.80 | O 81% | 0.89 | 0.37 | 1.85 | 1.04 |
| 47 | 7.80 | O 85% | 1.04 | 0.40 | 1.45 | 0.97 |
| 48 | 8.05 | O 84% | 0.75 | 0.32 | 0.28 | 0.45 |
| 49 | 8.38 | O 80% | 0.75 | 0.50 | 1.64 | 0.96 |
| 50 | 8.45 | O 81% | 1.09 | 0.63 | 1.64 | 1.12 |
| 51 | 8.71 | O 82% | 0.58 | 0.59 | 2.23 | 1.13 |
| 52 | 9.01 | O 83% | 0.73 | 0.78 | 1.14 | 0.89 |
| 53 | 9.12 | O 87% | 0.68 | 0.51 | 2.34 | 1.18 |
| 54 | 9.31 | O 82% | 0.71 | 0.62 | 0.71 | 0.68 |
| 55 | 9.76 | O 84% | 0.72 | 0.64 | 2.12 | 1.16 |
| 56 | 9.93 | O 85% | 1.05 | 0.86 | 0.84 | 0.92 |
| 57 | 10.90 | Li 79% | 0.99 | 2.13 | 1.65 | 1.59 |
| 58 | 11.19 | Li 71% | 0.83 | 2.21 | 1.36 | 1.47 |
| 59 | 11.21 | Li 77% | 0.60 | 1.71 | 0.98 | 1.10 |
| 60 | 11.37 | Li 77% | 0.86 | 2.04 | 1.19 | 1.36 |
| 61 | 11.55 | Li 57% | 0.73 | 1.85 | 0.50 | 1.03 |
| 62 | 11.77 | Li 61% | 0.96 | 1.72 | 0.44 | 1.04 |
| 63 | 11.87 | Li 70% | 0.81 | 1.25 | 0.62 | 0.90 |
| 64 | 11.92 | Li 62% | 0.92 | 1.78 | 0.52 | 1.08 |
| 65 | 12.37 | O 52% | 0.60 | 1.65 | 0.38 | 0.87 |
| 66 | 12.63 | O 54% | 0.57 | 2.14 | 0.46 | 1.06 |
| 67 | 12.67 | O 64% | 0.41 | 2.18 | 0.36 | 0.98 |
| 68 | 12.72 | O 67% | 0.46 | 2.25 | 0.35 | 1.02 |
| 69 | 12.90 | O 53% | 0.65 | 1.88 | 0.56 | 1.03 |
| 70 | 12.92 | O 67% | 0.54 | 2.48 | 0.34 | 1.12 |
| 71 | 13.05 | O 72% | 0.30 | 2.49 | 0.39 | 1.06 |
| 72 | 13.15 | Li 47% | 0.50 | 1.83 | 0.54 | 0.95 |
| 73 | 13.17 | O 54% | 0.53 | 1.90 | 0.55 | 0.99 |
| 74 | 13.28 | O 47% | 0.49 | 1.94 | 0.53 | 0.99 |
| 75 | 13.35 | Li 55% | 0.54 | 1.74 | 0.55 | 0.94 |
| 76 | 13.65 | Li 54% | 0.63 | 1.36 | 0.66 | 0.88 |
| 77 | 14.08 | Li 57% | 0.86 | 1.45 | 0.65 | 0.98 |
| 78 | 14.09 | Li 63% | 0.86 | 1.45 | 0.65 | 0.98 |
| 79 | 14.40 | O 49% | 0.68 | 1.79 | 0.57 | 1.01 |
| 80 | 14.45 | O 49% | 0.76 | 1.54 | 0.48 | 0.93 |
| 81 | 14.54 | O 65% | 0.44 | 2.21 | 0.16 | 0.94 |
| 82 | 14.64 | O 71% | 0.44 | 2.22 | 0.25 | 0.97 |
| 83 | 14.65 | O 62% | 0.44 | 2.22 | 0.25 | 0.97 |
| 84 | 14.77 | O 63% | 0.42 | 2.39 | 0.19 | 1.00 |
| 85 | 14.82 | O 66% | 0.46 | 2.32 | 0.24 | 1.01 |
| 86 | 14.84 | O 63% | 0.44 | 2.42 | 0.29 | 1.05 |
| 87 | 14.90 | O 74% | 0.37 | 2.79 | 0.18 | 1.11 |
| 88 | 14.96 | O 79% | 0.36 | 2.71 | 0.07 | 1.04 |
| 89 | 15.10 | O 78% | 0.27 | 2.61 | 0.20 | 1.03 |
| 90 | 15.35 | Li 63% | 0.67 | 2.32 | 0.59 | 1.19 |
| 91 | 15.63 | Li 69% | 0.73 | 1.80 | 0.54 | 1.02 |
| 92 | 15.79 | Li 67% | 0.48 | 1.72 | 0.67 | 0.96 |
| 93 | 16.06 | Li 64% | 0.44 | 1.72 | 1.03 | 1.06 |
| 94 | 16.35 | Li 72% | 0.69 | 1.32 | 0.67 | 0.89 |
| 95 | 16.96 | Li 72% | 0.91 | 1.45 | 0.91 | 1.09 |
| 96 | 17.13 | Li 61% | 1.23 | 1.61 | 1.56 | 1.47 |
| 97 | 17.54 | H 50% | 1.33 | 1.45 | 1.99 | 1.59 |
| 98 | 17.93 | H 77% | 1.98 | 1.66 | 2.78 | 2.14 |
| 99 | 18.49 | H 66% | 1.95 | 1.66 | 2.67 | 2.09 |
| 100 | 18.92 | H 76% | 3.12 | 1.89 | 4.34 | 3.12 |
| 101 | 19.57 | H 79% | 1.65 | 1.08 | 1.54 | 1.42 |
| 102 | 20.11 | H 78% | 1.25 | 0.84 | 1.47 | 1.19 |
| 103 | 21.01 | H 86% | 1.70 | 1.02 | 1.72 | 1.48 |
| 104 | 21.74 | H 82% | 1.19 | 0.34 | 0.68 | 0.74 |
| 105 | 24.49 | H 93% | 0.26 | 0.11 | 1.05 | 0.47 |
| 106 | 26.02 | H 95% | 0.52 | −0.23 | 1.22 | 0.50 |
| 107 | 26.06 | H 95% | 0.68 | −0.06 | 1.26 | 0.63 |
| 108 | 26.27 | H 96% | 0.68 | 0.25 | 1.79 | 0.91 |
| 109 | 26.54 | H 95% | 0.67 | 0.16 | 1.76 | 0.86 |
| 110 | 26.60 | H 95% | 0.80 | 0.08 | 1.16 | 0.68 |
| 111 | 26.71 | H 96% | 0.69 | −0.01 | 0.87 | 0.52 |
| 112 | 27.29 | H 95% | 1.04 | 0.34 | 1.72 | 1.03 |
| 113 | 27.54 | H 95% | 0.94 | 0.24 | 1.14 | 0.77 |
| 114 | 27.67 | H 94% | 1.02 | 0.59 | 1.26 | 0.96 |
| 115 | 27.82 | H 95% | 0.72 | 0.21 | 1.09 | 0.67 |
| 116 | 28.27 | H 95% | 0.84 | 0.16 | 0.85 | 0.62 |
| 117 | 28.49 | H 96% | 1.02 | 0.30 | 1.53 | 0.95 |
| 118 | 28.60 | H 96% | 0.88 | 0.18 | 1.28 | 0.78 |
| 119 | 29.16 | H 95% | 0.54 | 0.49 | 0.76 | 0.60 |
| 120 | 29.83 | H 95% | 0.16 | 0.09 | 1.01 | 0.42 |
| 121 | 30.48 | H 96% | 0.27 | 0.14 | 1.56 | 0.66 |
| 122 | 30.78 | H 96% | 0.45 | 0.28 | 1.04 | 0.59 |
| 123 | 30.88 | H 96% | 0.46 | 0.26 | 0.83 | 0.52 |
| 124 | 31.61 | H 95% | 0.56 | 0.24 | 0.88 | 0.56 |
| 125 | 31.78 | H 95% | 0.53 | 0.25 | 0.95 | 0.57 |
| 126 | 31.89 | H 95% | 0.55 | 0.30 | 1.27 | 0.71 |
| 127 | 32.13 | H 95% | 0.63 | 0.40 | 1.27 | 0.77 |
| 128 | 33.18 | H 96% | 0.61 | 0.27 | 0.79 | 0.56 |
| 129 | 105.09 | H 94% | −0.32 | −0.13 | −0.68 | −0.38 |
| 130 | 105.29 | H 94% | −0.22 | −0.02 | −0.54 | −0.26 |
| 131 | 105.65 | H 94% | −0.31 | −0.11 | −0.74 | −0.39 |
| 132 | 106.09 | H 94% | −0.10 | 0.03 | −0.39 | −0.16 |
| 133 | 106.40 | H 94% | −0.16 | 0.04 | −0.52 | −0.22 |
| 134 | 106.79 | H 94% | −0.21 | −0.02 | −0.66 | −0.29 |
| 135 | 107.19 | H 94% | −0.19 | −0.05 | −0.70 | −0.31 |
| 136 | 107.92 | H 94% | −0.12 | −0.01 | −0.04 | −0.06 |
| 137 | 110.03 | H 94% | −0.28 | −0.08 | −0.19 | −0.18 |
| 138 | 110.04 | H 94% | −0.31 | 0.00 | −0.08 | −0.13 |
| 139 | 111.74 | H 94% | −0.19 | −0.01 | −0.21 | −0.14 |
| 140 | 112.47 | H 94% | −0.28 | −0.10 | −0.36 | −0.25 |
| 141 | 112.50 | H 94% | −0.27 | −0.05 | −0.34 | −0.22 |
| 142 | 112.78 | H 94% | −0.24 | −0.07 | −0.28 | −0.20 |
| 143 | 113.13 | H 94% | −0.14 | −0.05 | −0.22 | −0.13 |
| 144 | 113.17 | H 94% | 0.05 | 0.15 | −0.05 | 0.05 |

Over the whole mesh, with the branches numbered by frequency at each wave vector:

| Branch | Range (THz) | Mean γ | Its standard deviation | Heat capacity at 300 K (k) | Mostly |
| --- | --- | --- | --- | --- | --- |
| 1 | 0.30 to 1.60 | 2.00 | 0.81 | 0.997 | Ag 78% |
| 2 | 0.39 to 1.67 | 2.39 | 0.91 | 0.996 | Ag 82% |
| 3 | 0.52 to 1.74 | 2.56 | 0.81 | 0.996 | Ag 85% |
| 4 | 1.03 to 1.78 | 2.23 | 0.61 | 0.995 | Ag 88% |
| 5 | 1.18 to 1.82 | 2.37 | 0.90 | 0.994 | Ag 89% |
| 6 | 1.40 to 1.85 | 1.82 | 0.82 | 0.994 | Ag 89% |
| 7 | 1.53 to 2.08 | 1.91 | 0.57 | 0.993 | Ag 88% |
| 8 | 1.66 to 2.10 | 2.09 | 0.72 | 0.992 | Ag 88% |
| 9 | 1.71 to 2.15 | 1.83 | 0.53 | 0.992 | Ag 88% |
| 10 | 1.88 to 2.19 | 1.74 | 0.44 | 0.991 | Ag 91% |
| 11 | 1.94 to 2.32 | 1.70 | 0.32 | 0.990 | Ag 90% |
| 12 | 1.98 to 2.38 | 1.59 | 0.31 | 0.990 | Ag 89% |
| 13 | 2.04 to 2.46 | 1.62 | 0.28 | 0.989 | Ag 88% |
| 14 | 2.10 to 2.55 | 1.80 | 0.37 | 0.988 | Ag 88% |
| 15 | 2.18 to 2.70 | 1.80 | 0.32 | 0.987 | Ag 84% |
| 16 | 2.27 to 2.79 | 1.68 | 0.38 | 0.987 | Ag 81% |
| 17 | 2.47 to 2.87 | 1.71 | 0.53 | 0.985 | Ag 77% |
| 18 | 2.53 to 2.92 | 1.70 | 0.55 | 0.985 | Ag 79% |
| 19 | 2.58 to 2.96 | 1.67 | 0.64 | 0.984 | Ag 79% |
| 20 | 2.60 to 3.00 | 1.55 | 0.55 | 0.983 | Ag 79% |
| 21 | 2.69 to 3.04 | 1.77 | 0.42 | 0.982 | Ag 83% |
| 22 | 2.76 to 3.09 | 1.77 | 0.32 | 0.982 | Ag 85% |
| 23 | 2.89 to 3.19 | 2.08 | 0.50 | 0.980 | Ag 80% |
| 24 | 2.92 to 3.23 | 2.15 | 0.39 | 0.979 | Ag 85% |
| 25 | 2.98 to 3.76 | 2.19 | 0.79 | 0.977 | Ag 50% |
| 26 | 3.10 to 4.08 | 1.79 | 0.79 | 0.974 | O 50% |
| 27 | 3.16 to 4.43 | 1.60 | 0.67 | 0.970 | O 57% |
| 28 | 3.21 to 4.68 | 1.78 | 0.61 | 0.966 | O 66% |
| 29 | 3.61 to 4.98 | 1.67 | 0.81 | 0.961 | O 71% |
| 30 | 4.01 to 5.17 | 1.75 | 0.87 | 0.957 | O 72% |
| 31 | 4.20 to 5.33 | 1.62 | 0.67 | 0.953 | O 73% |
| 32 | 4.56 to 5.46 | 1.74 | 0.77 | 0.949 | O 74% |
| 33 | 4.76 to 5.57 | 1.33 | 0.55 | 0.945 | O 75% |
| 34 | 5.00 to 5.72 | 1.22 | 0.40 | 0.941 | O 75% |
| 35 | 5.24 to 5.84 | 1.10 | 0.29 | 0.936 | O 77% |
| 36 | 5.52 to 5.97 | 0.92 | 0.39 | 0.932 | O 78% |
| 37 | 5.74 to 6.17 | 0.79 | 0.33 | 0.927 | O 79% |
| 38 | 5.98 to 6.43 | 0.82 | 0.35 | 0.922 | O 80% |
| 39 | 6.18 to 6.59 | 1.00 | 0.21 | 0.917 | O 80% |
| 40 | 6.31 to 6.80 | 0.91 | 0.21 | 0.912 | O 80% |
| 41 | 6.46 to 7.01 | 0.93 | 0.14 | 0.907 | O 81% |
| 42 | 6.63 to 7.19 | 0.95 | 0.14 | 0.903 | O 81% |
| 43 | 6.81 to 7.42 | 0.83 | 0.17 | 0.897 | O 81% |
| 44 | 6.98 to 7.57 | 0.86 | 0.18 | 0.893 | O 81% |
| 45 | 7.17 to 7.80 | 0.78 | 0.16 | 0.887 | O 82% |
| 46 | 7.33 to 8.02 | 0.83 | 0.15 | 0.883 | O 82% |
| 47 | 7.54 to 8.14 | 0.86 | 0.14 | 0.878 | O 81% |
| 48 | 7.70 to 8.33 | 0.79 | 0.12 | 0.873 | O 82% |
| 49 | 8.13 to 8.46 | 0.91 | 0.12 | 0.865 | O 82% |
| 50 | 8.42 to 8.67 | 0.90 | 0.09 | 0.858 | O 82% |
| 51 | 8.63 to 8.87 | 0.97 | 0.11 | 0.852 | O 82% |
| 52 | 8.77 to 9.05 | 0.90 | 0.07 | 0.846 | O 83% |
| 53 | 8.87 to 9.28 | 0.95 | 0.15 | 0.841 | O 83% |
| 54 | 9.00 to 9.47 | 0.91 | 0.09 | 0.836 | O 82% |
| 55 | 9.38 to 9.79 | 1.02 | 0.07 | 0.826 | O 82% |
| 56 | 9.57 to 9.92 | 1.05 | 0.08 | 0.819 | O 80% |
| 57 | 10.43 to 10.90 | 1.37 | 0.25 | 0.787 | Li 65% |
| 58 | 10.51 to 11.21 | 1.14 | 0.17 | 0.781 | Li 55% |
| 59 | 10.57 to 11.26 | 1.12 | 0.16 | 0.779 | Li 56% |
| 60 | 10.73 to 11.38 | 1.14 | 0.13 | 0.774 | Li 60% |
| 61 | 10.88 to 11.61 | 1.05 | 0.12 | 0.770 | Li 55% |
| 62 | 11.07 to 11.72 | 1.07 | 0.09 | 0.767 | Li 61% |
| 63 | 11.13 to 11.90 | 1.10 | 0.11 | 0.763 | Li 62% |
| 64 | 11.24 to 11.96 | 1.01 | 0.07 | 0.759 | Li 61% |
| 65 | 11.92 to 12.36 | 0.94 | 0.08 | 0.737 | O 49% |
| 66 | 12.00 to 12.61 | 0.98 | 0.09 | 0.731 | O 54% |
| 67 | 12.17 to 12.71 | 1.02 | 0.07 | 0.728 | O 56% |
| 68 | 12.33 to 12.81 | 0.99 | 0.08 | 0.722 | O 60% |
| 69 | 12.36 to 12.89 | 1.01 | 0.07 | 0.719 | O 59% |
| 70 | 12.61 to 12.96 | 1.04 | 0.04 | 0.713 | Li 49% |
| 71 | 12.83 to 13.11 | 1.05 | 0.08 | 0.707 | O 56% |
| 72 | 12.96 to 13.21 | 1.04 | 0.08 | 0.703 | O 54% |
| 73 | 13.07 to 13.37 | 1.08 | 0.09 | 0.698 | O 53% |
| 74 | 13.18 to 13.57 | 1.12 | 0.14 | 0.692 | Li 48% |
| 75 | 13.28 to 13.75 | 1.06 | 0.15 | 0.687 | Li 53% |
| 76 | 13.49 to 13.91 | 0.99 | 0.14 | 0.680 | Li 58% |
| 77 | 13.69 to 14.13 | 1.11 | 0.10 | 0.672 | Li 56% |
| 78 | 13.90 to 14.19 | 1.13 | 0.10 | 0.667 | Li 57% |
| 79 | 13.98 to 14.38 | 1.08 | 0.09 | 0.661 | Li 57% |
| 80 | 14.11 to 14.67 | 1.03 | 0.09 | 0.654 | Li 50% |
| 81 | 14.36 to 14.80 | 1.01 | 0.08 | 0.647 | O 53% |
| 82 | 14.60 to 15.01 | 0.99 | 0.07 | 0.640 | O 63% |
| 83 | 14.68 to 15.08 | 1.03 | 0.06 | 0.637 | O 67% |
| 84 | 14.74 to 15.13 | 1.02 | 0.06 | 0.635 | O 66% |
| 85 | 14.80 to 15.22 | 1.06 | 0.08 | 0.632 | O 63% |
| 86 | 14.88 to 15.44 | 1.08 | 0.09 | 0.625 | O 67% |
| 87 | 14.93 to 15.57 | 1.05 | 0.07 | 0.622 | O 65% |
| 88 | 14.97 to 15.71 | 1.03 | 0.07 | 0.619 | O 58% |
| 89 | 15.13 to 15.78 | 1.05 | 0.07 | 0.614 | O 54% |
| 90 | 15.37 to 16.01 | 1.14 | 0.10 | 0.608 | Li 50% |
| 91 | 15.60 to 16.17 | 1.11 | 0.14 | 0.603 | Li 53% |
| 92 | 15.68 to 16.38 | 1.10 | 0.18 | 0.598 | Li 53% |
| 93 | 15.93 to 16.55 | 1.00 | 0.09 | 0.589 | Li 59% |
| 94 | 16.16 to 16.93 | 1.01 | 0.07 | 0.580 | Li 65% |
| 95 | 16.38 to 17.21 | 1.07 | 0.08 | 0.569 | Li 65% |
| 96 | 16.76 to 17.37 | 1.18 | 0.13 | 0.558 | Li 66% |
| 97 | 17.41 to 18.08 | 1.55 | 0.20 | 0.532 | H 56% |
| 98 | 17.96 to 18.46 | 1.13 | 0.41 | 0.515 | H 69% |
| 99 | 18.35 to 19.01 | 2.30 | 0.23 | 0.500 | H 64% |
| 100 | 18.87 to 19.15 | 2.67 | 0.29 | 0.488 | H 73% |
| 101 | 19.34 to 19.68 | 1.63 | 0.19 | 0.470 | H 74% |
| 102 | 19.68 to 20.09 | 1.27 | 0.06 | 0.458 | H 78% |
| 103 | 20.79 to 21.00 | 1.35 | 0.08 | 0.425 | H 86% |
| 104 | 21.67 to 21.77 | 0.74 | 0.01 | 0.398 | H 83% |
| 105 | 24.39 to 24.49 | 0.46 | 0.01 | 0.319 | H 92% |
| 106 | 25.99 to 26.13 | 0.51 | 0.22 | 0.277 | H 95% |
| 107 | 26.05 to 26.29 | 0.62 | 0.15 | 0.274 | H 95% |
| 108 | 26.27 to 26.40 | 0.75 | 0.08 | 0.270 | H 95% |
| 109 | 26.53 to 26.82 | 0.68 | 0.22 | 0.262 | H 95% |
| 110 | 26.61 to 26.94 | 0.93 | 0.20 | 0.260 | H 95% |
| 111 | 26.72 to 27.15 | 0.82 | 0.27 | 0.257 | H 95% |
| 112 | 27.29 to 27.51 | 0.90 | 0.12 | 0.246 | H 95% |
| 113 | 27.51 to 27.76 | 0.80 | 0.04 | 0.240 | H 94% |
| 114 | 27.68 to 27.94 | 0.90 | 0.07 | 0.236 | H 94% |
| 115 | 27.83 to 28.27 | 0.60 | 0.09 | 0.231 | H 94% |
| 116 | 28.25 to 28.42 | 0.88 | 0.26 | 0.226 | H 94% |
| 117 | 28.48 to 28.72 | 0.96 | 0.12 | 0.220 | H 96% |
| 118 | 28.61 to 28.82 | 0.72 | 0.13 | 0.218 | H 95% |
| 119 | 29.14 to 29.40 | 0.68 | 0.06 | 0.207 | H 95% |
| 120 | 29.83 to 29.93 | 0.43 | 0.02 | 0.195 | H 95% |
| 121 | 30.48 to 30.72 | 0.64 | 0.02 | 0.182 | H 96% |
| 122 | 30.75 to 30.92 | 0.57 | 0.02 | 0.178 | H 96% |
| 123 | 30.87 to 31.31 | 0.52 | 0.02 | 0.174 | H 95% |
| 124 | 31.62 to 31.96 | 0.55 | 0.01 | 0.162 | H 95% |
| 125 | 31.77 to 32.05 | 0.56 | 0.01 | 0.160 | H 95% |
| 126 | 31.90 to 32.15 | 0.75 | 0.02 | 0.158 | H 95% |
| 127 | 32.13 to 32.36 | 0.73 | 0.02 | 0.155 | H 95% |
| 128 | 33.19 to 33.55 | 0.57 | 0.02 | 0.138 | H 96% |
| 129 | 105.07 to 105.12 | −0.39 | 0.00 | 0.000 | H 94% |
| 130 | 105.25 to 105.31 | −0.24 | 0.01 | 0.000 | H 94% |
| 131 | 105.55 to 105.69 | −0.41 | 0.01 | 0.000 | H 94% |
| 132 | 106.06 to 106.09 | −0.15 | 0.00 | 0.000 | H 94% |
| 133 | 106.36 to 106.41 | −0.21 | 0.00 | 0.000 | H 94% |
| 134 | 106.72 to 106.85 | −0.29 | 0.01 | 0.000 | H 94% |
| 135 | 107.05 to 107.18 | −0.33 | 0.01 | 0.000 | H 94% |
| 136 | 107.89 to 107.93 | −0.06 | 0.00 | 0.000 | H 94% |
| 137 | 110.01 to 110.11 | −0.16 | 0.01 | 0.000 | H 94% |
| 138 | 110.04 to 110.15 | −0.14 | 0.01 | 0.000 | H 94% |
| 139 | 111.74 to 111.81 | −0.13 | 0.00 | 0.000 | H 94% |
| 140 | 112.47 to 112.53 | −0.24 | 0.01 | 0.000 | H 94% |
| 141 | 112.49 to 112.55 | −0.23 | 0.00 | 0.000 | H 94% |
| 142 | 112.78 to 112.80 | −0.19 | 0.01 | 0.000 | H 94% |
| 143 | 113.13 to 113.16 | −0.11 | 0.02 | 0.000 | H 94% |
| 144 | 113.17 to 113.19 | 0.03 | 0.02 | 0.000 | H 94% |

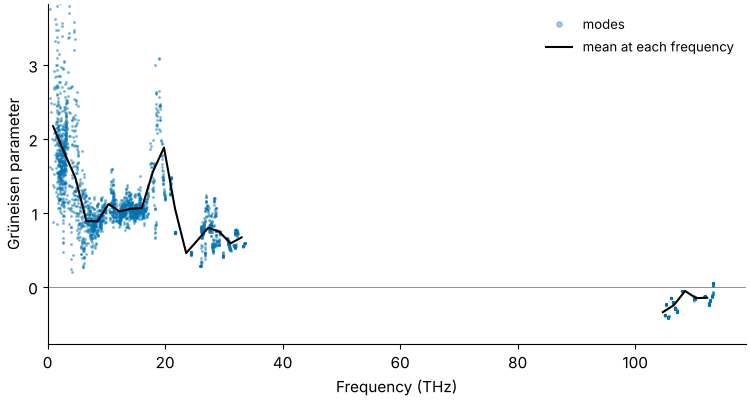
The volume Grüneisen parameters of 2,500 modes of S33 picked at random from the mesh, of which 13 lie outside the plot. A positive one softens as the crystal swells. Modes with a negative one hold 0.0% of the heat capacity at 300 K.

#### Expansion to first order

Warming at a fixed cell builds up a thermal pressure, positive in compression, whose slope with temperature is Σ c·γᵢ/V over the modes, where c is a mode's heat capacity. Letting the cell yield turns that into α = S·Σ c·γ/V. At 300 K, Cv = 1.8520 k per atom and V = 9.518 Å³ per atom, so Cv/V = 2.6864 MPa/K.

| Direction | γ, weighted by heat capacity | Thermal pressure's slope (MPa/K) | α (10⁻⁶/K) |
| --- | --- | --- | --- |
| xx | 1.206 | 3.239 | 56.88 |
| yy | 1.175 | 3.157 | 9.09 |
| zz | 1.580 | 4.244 | 54.09 |
| yz | −0.003 | −0.008 | −4.19 |
| xz | −0.002 | −0.006 | 13.60 |
| xy | −0.033 | −0.089 | −53.40 |

The first three add up to a volume coefficient of 120.1×10⁻⁶/K, and the shears are engineering strains. The tensor's principal values are −2.9, 51.3, 71.7×10⁻⁶/K. Zero-point motion alone swells the static cell by 2.71% in volume. The heat capacity at constant pressure adds T·V·α·C·α, which is 0.0925 k per atom at 300 K.

| T (K) | γ = αBV/Cv | α along a (10⁻⁶/K) | along b | along c | α volume | Volume over the static one (%) | Cp (J/(K mol of atoms)) |
| --- | --- | --- | --- | --- | --- | --- | --- |
| 30 | 2.339 | 15.37 | −3.30 | 8.90 | 24.41 | 2.739 | 1.811 |
| 40 | 2.236 | 21.19 | −4.50 | 14.00 | 35.43 | 2.769 | 2.754 |
| 50 | 2.155 | 25.55 | −5.48 | 18.52 | 44.36 | 2.809 | 3.584 |
| 75 | 1.971 | 32.93 | −6.97 | 27.22 | 60.56 | 2.942 | 5.372 |
| 100 | 1.811 | 37.81 | −7.23 | 33.28 | 72.08 | 3.108 | 6.991 |
| 125 | 1.683 | 41.53 | −6.67 | 37.74 | 81.31 | 3.300 | 8.520 |
| 150 | 1.588 | 44.60 | −5.75 | 41.25 | 89.17 | 3.513 | 9.946 |
| 200 | 1.465 | 49.63 | −3.91 | 46.66 | 102.07 | 3.993 | 12.438 |
| 250 | 1.395 | 53.65 | −2.57 | 50.87 | 112.15 | 4.530 | 14.486 |
| 300 | 1.351 | 56.89 | −1.73 | 54.28 | 120.06 | 5.111 | 16.167 |
| 350 | 1.321 | 59.48 | −1.21 | 57.04 | 126.28 | 5.727 | 17.554 |
| 400 | 1.299 | 61.54 | −0.89 | 59.27 | 131.17 | 6.371 | 18.708 |
| 450 | 1.284 | 63.19 | −0.69 | 61.06 | 135.04 | 7.037 | 19.679 |

Under 30 K the mesh is too coarse for the few modes that count. By 500 K the strain from warming has passed 1.7% in the mean or 3% in one direction, and a theory of first order gives no value.

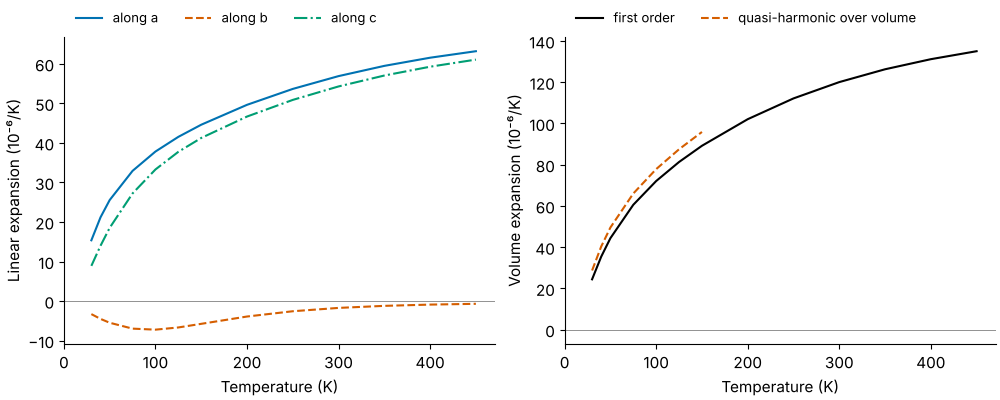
The coefficients of thermal expansion of S33, along the conventional cell's axes to first order (left) and of its volume (right). The first-order curves end before the strain from warming passes 1.7% in the mean or 3% in one direction. The quasi-harmonic curve ends where its least free energy leaves the volumes in the fit, or at 1,000 K.

#### The quasi-harmonic approximation over volume

At each of these volumes the cell's shape and the atoms were relaxed in the static potential, and the phonons were calculated again. Energies are in meV per atom, the static one being measured from the static minimum.

| Change (%) | Volume (Å³/atom) | Static energy | Static pressure (GPa) | Lowest mode (THz) | Mean (THz) | Phonons' free energy at 0 K | 300 K | 600 K | 900 K | In the fit |
| --- | --- | --- | --- | --- | --- | --- | --- | --- | --- | --- |
| −3.5 | 9.185 | 1.31 | 1.346 | 0.34 | 23.958 | 148.63 | 122.73 | 49.44 | −54.94 | yes |
| −2.0 | 9.328 | 0.40 | 0.706 | 0.32 | 23.839 | 147.88 | 121.43 | 47.15 | −58.33 | yes |
| −1.0 | 9.423 | 0.10 | 0.330 | 0.31 | 23.757 | 147.38 | 120.52 | 45.56 | −60.68 | yes |
| 0.0 | 9.518 | 0.00 | 0.000 | 0.30 | 23.677 | 146.88 | 119.60 | 43.92 | −63.11 | yes |
| 1.0 | 9.613 | 0.08 | −0.267 | 0.28 | 23.599 | 146.39 | 118.67 | 42.24 | −65.60 | yes |
| 2.0 | 9.708 | 0.30 | −0.433 | 0.28 | 23.543 | 146.05 | 117.96 | 40.93 | −67.56 | yes |
| 3.5 | 9.851 | 0.80 | −0.698 | 0.26 | 23.481 | 145.67 | 117.22 | 39.59 | −69.58 | yes |
| 5.0 | 9.994 | 1.55 | −1.002 | 0.24 | 23.422 | 145.30 | 116.53 | 38.37 | −71.37 | no |
| 7.0 | 10.184 | 2.95 | −1.348 | 0.22 | 23.354 | 144.88 | 115.75 | 36.99 | −73.42 | no |
| 9.5 | 10.422 | 5.30 | −1.809 | 0.21 | 23.248 | 144.22 | 114.61 | 35.00 | −76.32 | no |

Modes that are imaginary or under 0.1 THz are left out of the sums, and take their entropy with them. So the fit uses the longest run of volumes round the static one in which a real lowest mode keeps a third of its frequency, the share that is left out changes by under 0.05%, the cell relaxed, and the results lie on smooth curves.

The static energy is fitted by a third-order Birch–Murnaghan curve, which gives the calculated pressures within 0.05 GPa, and the phonons' free energy by a parabola, which misses it at 300 K by at most 0.123 meV per atom. Their sum F is least at the equilibrium volume. There B = V·∂²F/∂V², α = (∂s/∂V)/B with s the entropy, and Cp = Cv + T·V·B·α².

| T (K) | Volume (Å³/atom) | B (GPa) | α volume (10⁻⁶/K) | The same to first order | Cp (J/(K mol of atoms)) |
| --- | --- | --- | --- | --- | --- |
| 0 | 9.7591 | 23.4 | 0.0 | 0.0 | 0.000 |
| 50 | 9.7698 | 22.9 | 49.5 | 44.4 | 3.733 |
| 75 | 9.7841 | 22.3 | 66.0 | 60.6 | 5.515 |
| 100 | 9.8017 | 21.7 | 77.9 | 72.1 | 7.131 |
| 125 | 9.8221 | 21.0 | 87.5 | 81.3 | 8.660 |
| 150 | 9.8445 | 20.3 | 95.9 | 89.2 | 10.086 |

By 200 K the least free energy has left the volumes in the fit, and no value is given.

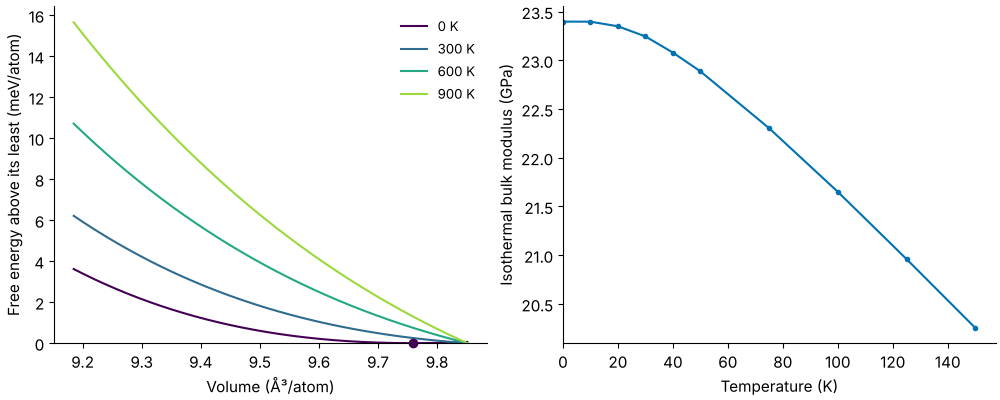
The fitted quasi-harmonic free energy of S33 against volume, each curve measured from its own lowest value, with a dot on each minimum that lies inside the range (left). The bulk modulus is the curvature at the minimum (right).

#### Error bars

The first-order calculation was repeated with a supercell of 240 atoms, a mesh of 8×6×4 and strains of ±1.0%. Its lowest mode is 0.27 THz. At 300 K the two runs give the following.

| Run | α along a (10⁻⁶/K) | along b | along c | α volume | γ = αBV/Cv | Static B (GPa) | Cp (J/(K mol of atoms)) | Entropy (J/(K mol of atoms)) |
| --- | --- | --- | --- | --- | --- | --- | --- | --- |
| Main | 56.89 | −1.73 | 54.28 | 120.06 | 1.35 | 30.22 | 16.17 | 17.73 |
| Repeated | 56.86 | −1.38 | 49.29 | 115.75 | 1.28 | 29.77 | 16.10 | 17.75 |

The route over volume ends at 150 K, so the two theories' difference there is carried to 300 K in proportion to the temperature.

| Value | Source | Arithmetic | Change |
| --- | --- | --- | --- |
| Volume expansion, first order (10⁻⁶/K) | supercell, mesh and strain | 115.75 − 120.06 | −4.31 |
| Volume expansion, first order (10⁻⁶/K) | the two theories | (95.88 − 89.17) × 300/150 | 13.42 |
| Grüneisen parameter, αBV/Cv | supercell, mesh and strain | 1.28 − 1.35 | −0.07 |
| Grüneisen parameter, αBV/Cv | the two theories | 13.42 × 0.0112, which is BV/Cv in 10⁶ K | 0.15 |
| Cp (J/(K mol of atoms)) | supercell, mesh and strain | 16.10 − 16.17 | −0.07 |
| Cp (J/(K mol of atoms)) | the expansion's bar | 2 × 14.10/125.78 × 0.77, which is Cp − Cv; 125.78 is the sum of the principal expansions without their signs | 0.17 |
| Vibrational entropy (J/(K mol of atoms)) | supercell, mesh and strain | 17.75 − 17.73 | 0.02 |
| Static bulk modulus (GPa) | supercell, mesh and strain | 29.77 − 30.22 | −0.45 |

A value's bar is the root of the sum of the squares of its changes, and at least one in the last place that is printed.

### The polymorph's values

| At 300 K | Value | Error bar | The bar covers |
| --- | --- | --- | --- |
| Volume expansion, first order (10⁻⁶/K) | 120.1 | ±14.1 | supercell, mesh and strain; the two theories |
| Grüneisen parameter, αBV/Cv | 1.35 | ±0.17 | supercell, mesh and strain; the two theories |
| Cp (J/(K mol of atoms)) | 16.17 | ±0.18 | supercell, mesh and strain; the expansion's bar |
| Vibrational entropy (J/(K mol of atoms)) | 17.73 | ±0.02 | supercell, mesh and strain |
| Static bulk modulus (GPa) | 30.2 | ±0.5 | supercell, mesh and strain |
| Cp (J/(g K)) | 0.652 | ±0.007 | supercell, mesh and strain; the expansion's bar |
| Debye temperature of the hot limit, from the mean square frequency (K) | 2440 | not calculated | nothing |

The linear expansion of S33 at 300 K, to first order and in 10⁻⁶/K, is:

| Run | Along a | Along b | Along c | Least principal value | Middle | Greatest |
| --- | --- | --- | --- | --- | --- | --- |
| Main | 56.9 | −1.7 | 54.3 | −2.9 | 51.3 | 71.7 |
| Repeated with other settings | 56.9 | −1.4 | 49.3 | −2.7 | 47.4 | 71.0 |

As a test, six supercells were drawn from the harmonic phonons' own distribution of displacements, with zero-point motion. This is the rms force that the harmonic constants miss in them, as a share of the whole, at the first of 100, 300 and 600 K where it passes 40%. A large share need not shift an element's mean frequency much.

| T (K) | All atoms of S33 | H | Li | O | Ag |
| --- | --- | --- | --- | --- | --- |
| 100 | 48% | 49% | 29% | 48% | 20% |

No bar covers anharmonicity beyond the quasi-harmonic level or the functional's error. In S33 48% of the rms force at 100 K isn't harmonic, so its values at that temperature and above are rough. No separate long-range electric term is added to the phonons, so the splitting of longitudinal from transverse optical modes is missing at Γ and rough near it. Values above room temperature assume that the phase survives.

## Thermal conductivity of the lattice of polymorph S33

The phonons here are calculated in the learned interatomic potential that was used for the structure search.

Phonons carry heat in two ways. Each mode travels as a particle until it is scattered, which gives κ = Σ c·v·v·τ/V from its heat capacity c, group velocity v and lifetime τ. Where branches lie closer together than their widths, heat also passes between them like a wave. That second part, the coherence, comes from the terms of the Green–Kubo formula that join two different branches at one wave vector, each weighted by a Lorentzian of their difference in frequency with the sum of their widths. It is negligible in simple crystals, but its share grows with temperature, and it can dominate in large or soft cells. Both need the modes' widths, and so the cubic part of the energy.

### Polymorph S33

The structure (48 atoms in the primitive cell) is at rest in the potential, and its harmonic constants come from a supercell of 576 atoms.

#### How anharmonic it is

Six supercells were drawn at each temperature from the harmonic phonons' own distribution of displacements, with zero-point motion and without modes under 0.3 THz. The measure is the rms of the force that the harmonic constants miss, over the rms of the whole force. Perturbation theory is taken here to be rough where that passes 0.4.

| T (K) | All atoms | H | Li | O | Ag |
| --- | --- | --- | --- | --- | --- |
| 100 | 0.482 | 0.489 | 0.288 | 0.484 | 0.205 |
| 300 | 0.525 | 0.538 | 0.359 | 0.526 | 0.269 |
| 600 | 0.573 | 0.590 | 0.502 | 0.573 | 0.381 |

#### Third-order force constants

Each atom of the primitive cell was moved by ±0.03 Å along each axis, together with each atom within 4.58 Å of it, in a supercell of 240 atoms. That took 70,560 supercells. From the force F on a third atom, Φ = −[F(+,+) − F(+,−) − F(−,+) + F(−,−)]/(4h²), where h is the step. The constants were kept for the 39,588 ordered sets of three atoms, the first in the primitive cell, that all lie within that range of one another. They should not depend on the order of the three, and averaging over the orders changed them by 0.33%. They should also sum to zero over any one atom, since moving the whole crystal costs nothing. The cut-off breaks that rule slightly, and restoring it changed them by 0.27%.

#### Widths

A mode decays into two others, or merges with one, at a rate given by the golden rule, and its width is that rate over 2π. The sum runs over a mesh of 90 wave vectors, of which 46 are distinct, with tetrahedra for the conservation of energy. Natural isotopes add a width that doesn't depend on temperature. Widths here are full widths in THz, and a lifetime is τ = 1/(2π × width). These are the optical modes at Γ. The rule fails for a mode that is wider than its frequency, and overstates the isotopes' width in a flat branch. No separate long-range electric term is added to the phonons, so the splitting of longitudinal from transverse optical modes is missing at Γ and rough near it.

| Mode | THz | Width at 100 K | 300 K | 600 K | From isotopes | Lifetime at 300 K (ps) |
| --- | --- | --- | --- | --- | --- | --- |
| 4 | 1.09 | 0.0136 | 0.0512 | 0.1078 | 0.0000 | 3.11 |
| 5 | 1.16 | 0.0070 | 0.0293 | 0.0641 | 0.0000 | 5.42 |
| 6 | 1.50 | 0.0051 | 0.0205 | 0.0444 | 0.0000 | 7.73 |
| 7 | 1.50 | 0.0038 | 0.0158 | 0.0344 | 0.0000 | 10.0 |
| 8 | 1.65 | 0.0055 | 0.0226 | 0.0485 | 0.0003 | 6.95 |
| 9 | 1.67 | 0.0214 | 0.0797 | 0.1667 | 0.0002 | 1.99 |
| 10 | 2.14 | 0.0058 | 0.0215 | 0.0448 | 0.0008 | 7.15 |
| 11 | 2.17 | 0.0053 | 0.0207 | 0.0434 | 0.0004 | 7.53 |
| 12 | 2.21 | 0.0044 | 0.0169 | 0.0354 | 0.0004 | 9.20 |
| 13 | 2.32 | 0.0068 | 0.0250 | 0.0520 | 0.0004 | 6.27 |
| 14 | 2.36 | 0.0173 | 0.0664 | 0.1397 | 0.0002 | 2.39 |
| 15 | 2.40 | 0.0153 | 0.0590 | 0.1251 | 0.0002 | 2.69 |
| 16 | 2.45 | 0.0136 | 0.0522 | 0.1095 | 0.0005 | 3.03 |
| 17 | 2.48 | 0.0074 | 0.0313 | 0.0677 | 0.0004 | 5.01 |
| 18 | 2.55 | 0.0101 | 0.0419 | 0.0901 | 0.0004 | 3.76 |
| 19 | 2.58 | 0.0112 | 0.0475 | 0.1028 | 0.0004 | 3.33 |
| 20 | 2.72 | 0.0118 | 0.0530 | 0.1166 | 0.0007 | 2.96 |
| 21 | 2.75 | 0.0094 | 0.0427 | 0.0938 | 0.0005 | 3.69 |
| 22 | 2.77 | 0.0097 | 0.0433 | 0.0946 | 0.0005 | 3.63 |
| 23 | 3.17 | 0.0250 | 0.0903 | 0.1897 | 0.0021 | 1.72 |
| 24 | 3.23 | 0.0267 | 0.0992 | 0.2095 | 0.0005 | 1.60 |
| 25 | 3.24 | 0.0464 | 0.1824 | 0.3912 | 0.0002 | 0.871 |
| 26 | 3.55 | 0.0565 | 0.1985 | 0.4126 | 0.0001 | 0.801 |
| 27 | 3.73 | 0.0749 | 0.2579 | 0.5363 | 0.0001 | 0.617 |
| 28 | 3.78 | 0.0254 | 0.0983 | 0.2097 | 0.0002 | 1.61 |
| 29 | 3.84 | 0.0297 | 0.1069 | 0.2257 | 0.0002 | 1.49 |
| 30 | 3.93 | 0.0395 | 0.1488 | 0.3151 | 0.0003 | 1.07 |
| 31 | 4.04 | 0.0267 | 0.1051 | 0.2259 | 0.0001 | 1.51 |
| 32 | 4.58 | 0.1614 | 0.5127 | 1.0495 | 0.0002 | 0.310 |
| 33 | 4.90 | 0.1129 | 0.4168 | 0.8854 | 0.0003 | 0.382 |
| 34 | 5.39 | 0.0458 | 0.1829 | 0.3914 | 0.0005 | 0.868 |
| 35 | 5.61 | 0.0690 | 0.2639 | 0.5559 | 0.0007 | 0.601 |
| 36 | 5.69 | 0.0323 | 0.1268 | 0.2713 | 0.0005 | 1.25 |
| 37 | 5.91 | 0.0422 | 0.1745 | 0.3851 | 0.0006 | 0.909 |
| 38 | 5.97 | 0.0559 | 0.2070 | 0.4395 | 0.0004 | 0.767 |
| 39 | 6.27 | 0.0607 | 0.2236 | 0.4734 | 0.0009 | 0.709 |
| 40 | 6.70 | 0.0503 | 0.2034 | 0.4439 | 0.0007 | 0.780 |
| 41 | 6.84 | 0.0566 | 0.2179 | 0.4709 | 0.0008 | 0.728 |
| 42 | 6.96 | 0.0483 | 0.1863 | 0.3984 | 0.0007 | 0.851 |
| 43 | 7.17 | 0.0639 | 0.2241 | 0.4751 | 0.0007 | 0.708 |
| 44 | 7.37 | 0.0518 | 0.1877 | 0.4071 | 0.0010 | 0.843 |
| 45 | 7.64 | 0.0703 | 0.2376 | 0.5007 | 0.0010 | 0.667 |
| 46 | 7.80 | 0.0789 | 0.2723 | 0.5887 | 0.0008 | 0.583 |
| 47 | 7.80 | 0.0801 | 0.2757 | 0.5910 | 0.0006 | 0.576 |
| 48 | 8.05 | 0.0572 | 0.2097 | 0.4519 | 0.0010 | 0.755 |
| 49 | 8.38 | 0.0812 | 0.2794 | 0.5918 | 0.0019 | 0.566 |
| 50 | 8.45 | 0.1048 | 0.3668 | 0.8181 | 0.0001 | 0.434 |
| 51 | 8.71 | 0.1163 | 0.3757 | 0.7802 | 0.0023 | 0.421 |
| 52 | 9.01 | 0.0848 | 0.2746 | 0.5751 | 0.0028 | 0.574 |
| 53 | 9.12 | 0.1001 | 0.3191 | 0.6809 | 0.0017 | 0.496 |
| 54 | 9.31 | 0.0893 | 0.2916 | 0.6130 | 0.0015 | 0.543 |
| 55 | 9.76 | 0.1244 | 0.3725 | 0.7687 | 0.0030 | 0.424 |
| 56 | 9.93 | 0.1005 | 0.3104 | 0.6391 | 0.0000 | 0.513 |
| 57 | 10.90 | 0.1294 | 0.4559 | 0.9629 | 0.0748 | 0.300 |
| 58 | 11.19 | 0.1204 | 0.3992 | 0.8295 | 0.2481 | 0.246 |
| 59 | 11.21 | 0.1180 | 0.3809 | 0.7902 | 0.3351 | 0.222 |
| 60 | 11.37 | 0.1174 | 0.3740 | 0.7686 | 0.1212 | 0.321 |
| 61 | 11.55 | 0.1124 | 0.3473 | 0.7144 | 0.0457 | 0.405 |
| 62 | 11.77 | 0.1148 | 0.3504 | 0.7259 | 0.0127 | 0.438 |
| 63 | 11.87 | 0.1187 | 0.3784 | 0.7851 | 0.0113 | 0.408 |
| 64 | 11.92 | 0.1077 | 0.3275 | 0.6760 | 0.0088 | 0.473 |
| 65 | 12.37 | 0.1233 | 0.4029 | 0.8353 | 0.0403 | 0.359 |
| 66 | 12.63 | 0.1392 | 0.4439 | 0.9161 | 0.0199 | 0.343 |
| 67 | 12.67 | 0.1401 | 0.4655 | 0.9636 | 0.0155 | 0.331 |
| 68 | 12.72 | 0.1484 | 0.5034 | 1.0520 | 0.0611 | 0.282 |
| 69 | 12.90 | 0.1431 | 0.4637 | 0.9605 | 0.0412 | 0.315 |
| 70 | 12.92 | 0.1650 | 0.5530 | 1.1416 | 0.0228 | 0.276 |
| 71 | 13.05 | 0.1379 | 0.4450 | 0.9174 | 0.0185 | 0.343 |
| 72 | 13.15 | 0.1619 | 0.4778 | 0.9735 | 0.0445 | 0.305 |
| 73 | 13.17 | 0.1409 | 0.4116 | 0.8379 | 0.0316 | 0.359 |
| 74 | 13.28 | 0.1720 | 0.4789 | 0.9687 | 0.0339 | 0.310 |
| 75 | 13.35 | 0.1296 | 0.3762 | 0.7665 | 0.0167 | 0.405 |
| 76 | 13.65 | 0.1683 | 0.4284 | 0.8630 | 0.0776 | 0.315 |
| 77 | 14.08 | 0.1629 | 0.4166 | 0.8342 | 0.3428 | 0.210 |
| 78 | 14.09 | 0.1804 | 0.4888 | 0.9929 | 0.1534 | 0.248 |
| 79 | 14.40 | 0.1430 | 0.4004 | 0.8127 | 0.0278 | 0.372 |
| 80 | 14.45 | 0.1406 | 0.3699 | 0.7417 | 0.0344 | 0.394 |
| 81 | 14.54 | 0.1571 | 0.3916 | 0.7759 | 0.0163 | 0.390 |
| 82 | 14.64 | 0.1530 | 0.3669 | 0.7189 | 0.0098 | 0.422 |
| 83 | 14.65 | 0.1312 | 0.3257 | 0.6457 | 0.0153 | 0.467 |
| 84 | 14.77 | 0.1435 | 0.3445 | 0.6774 | 0.0130 | 0.445 |
| 85 | 14.82 | 0.1699 | 0.4182 | 0.8286 | 0.0191 | 0.364 |
| 86 | 14.84 | 0.1984 | 0.4683 | 0.9190 | 0.0305 | 0.319 |
| 87 | 14.90 | 0.1987 | 0.4510 | 0.8735 | 0.0233 | 0.336 |
| 88 | 14.96 | 0.1667 | 0.3794 | 0.7363 | 0.0116 | 0.407 |
| 89 | 15.10 | 0.2742 | 0.6125 | 1.1794 | 0.0061 | 0.257 |
| 90 | 15.35 | 0.2685 | 0.6685 | 1.3214 | 0.0621 | 0.218 |
| 91 | 15.63 | 0.2097 | 0.5025 | 0.9952 | 0.2238 | 0.219 |
| 92 | 15.79 | 0.2130 | 0.5170 | 1.0237 | 0.1744 | 0.230 |
| 93 | 16.06 | 0.2650 | 0.6375 | 1.2565 | 0.1250 | 0.209 |
| 94 | 16.35 | 0.2181 | 0.5132 | 1.0179 | 0.1317 | 0.247 |
| 95 | 16.96 | 0.2704 | 0.6594 | 1.3054 | 0.1185 | 0.205 |
| 96 | 17.13 | 0.3790 | 0.9653 | 1.9248 | 0.2543 | 0.131 |
| 97 | 17.54 | 0.4277 | 1.1647 | 2.3543 | 0.0406 | 0.132 |
| 98 | 17.93 | 0.5662 | 1.4208 | 2.8339 | 0.0101 | 0.111 |
| 99 | 18.49 | 0.6866 | 1.5990 | 3.1300 | 0.0524 | 0.0964 |
| 100 | 18.92 | 0.5934 | 1.3604 | 2.6846 | 0.1217 | 0.107 |
| 101 | 19.57 | 0.4255 | 1.0261 | 2.0627 | 0.0723 | 0.145 |
| 102 | 20.11 | 0.3966 | 0.9230 | 1.8423 | 0.0000 | 0.172 |
| 103 | 21.01 | 0.4459 | 1.0211 | 2.0774 | 0.0000 | 0.156 |
| 104 | 21.74 | 0.5147 | 0.9690 | 1.8274 | 0.4641 | 0.111 |
| 105 | 24.49 | 0.3180 | 0.7276 | 1.4905 | 0.0871 | 0.195 |
| 106 | 26.02 | 0.3693 | 0.8495 | 1.6695 | 0.2116 | 0.150 |
| 107 | 26.06 | 0.2876 | 0.6956 | 1.3852 | 0.1718 | 0.183 |
| 108 | 26.27 | 0.4681 | 1.0751 | 2.1044 | 0.0368 | 0.143 |
| 109 | 26.54 | 0.4117 | 0.8684 | 1.6638 | 0.0140 | 0.180 |
| 110 | 26.60 | 0.3105 | 0.7840 | 1.5668 | 0.0262 | 0.196 |
| 111 | 26.71 | 0.3761 | 0.9129 | 1.8112 | 0.0592 | 0.164 |
| 112 | 27.29 | 0.4436 | 0.8591 | 1.5976 | 0.0101 | 0.183 |
| 113 | 27.54 | 0.3291 | 0.7166 | 1.3714 | 0.0076 | 0.220 |
| 114 | 27.67 | 0.3874 | 0.8643 | 1.6552 | 0.1580 | 0.156 |
| 115 | 27.82 | 0.4174 | 0.8336 | 1.5628 | 0.0278 | 0.185 |
| 116 | 28.27 | 0.3911 | 0.8144 | 1.5314 | 0.0564 | 0.183 |
| 117 | 28.49 | 0.4207 | 0.7921 | 1.4469 | 0.0704 | 0.185 |
| 118 | 28.60 | 0.4670 | 0.8391 | 1.5120 | 0.0445 | 0.180 |
| 119 | 29.16 | 0.4406 | 0.8298 | 1.5146 | 0.2640 | 0.145 |
| 120 | 29.83 | 0.3445 | 0.7922 | 1.5155 | 0.0723 | 0.184 |
| 121 | 30.48 | 0.2680 | 0.5548 | 1.0320 | 0.0000 | 0.287 |
| 122 | 30.78 | 0.3852 | 0.7281 | 1.3204 | 0.1450 | 0.182 |
| 123 | 30.88 | 0.4344 | 0.7749 | 1.3821 | 0.1541 | 0.171 |
| 124 | 31.61 | 0.3418 | 0.5758 | 1.0056 | 0.0106 | 0.271 |
| 125 | 31.78 | 0.5963 | 1.0376 | 1.8289 | 0.0795 | 0.142 |
| 126 | 31.89 | 0.3124 | 0.5286 | 0.9214 | 0.0856 | 0.259 |
| 127 | 32.13 | 0.3605 | 0.5927 | 1.0234 | 0.2136 | 0.197 |
| 128 | 33.18 | 0.4460 | 0.6936 | 1.1745 | 0.0000 | 0.229 |
| 129 | 105.09 | 0.0157 | 0.0605 | 0.1313 | the rule fails | none |
| 130 | 105.29 | 0.0135 | 0.0626 | 0.1410 | the rule fails | none |
| 131 | 105.65 | 0.0233 | 0.0728 | 0.1494 | the rule fails | none |
| 132 | 106.09 | 0.0639 | 0.2644 | 0.5727 | the rule fails | none |
| 133 | 106.40 | 0.0248 | 0.0943 | 0.2032 | the rule fails | none |
| 134 | 106.79 | 0.0244 | 0.0785 | 0.1617 | the rule fails | none |
| 135 | 107.19 | 0.0381 | 0.1079 | 0.2157 | the rule fails | none |
| 136 | 107.92 | 0.0938 | 0.2256 | 0.4276 | the rule fails | none |
| 137 | 110.03 | 0.0463 | 0.0860 | 0.1506 | the rule fails | none |
| 138 | 110.04 | 0.0381 | 0.0716 | 0.1258 | the rule fails | none |
| 139 | 111.74 | 0.0327 | 0.0550 | 0.0927 | the rule fails | none |
| 140 | 112.47 | 0.0137 | 0.0226 | 0.0379 | the rule fails | none |
| 141 | 112.50 | 0.0101 | 0.0169 | 0.0284 | the rule fails | none |
| 142 | 112.78 | 0.0181 | 0.0277 | 0.0449 | the rule fails | none |
| 143 | 113.13 | 0.0172 | 0.0270 | 0.0443 | the rule fails | none |
| 144 | 113.17 | 0.0062 | 0.0104 | 0.0175 | the rule fails | none |

Over the whole mesh at 300 K, with the branches numbered by frequency and the means weighted by heat capacity:

| Branch | Mean THz | Heat capacity (kJ/(m³ K)) | Mean speed (km/s) | Mean width (THz) | Particle conductivity (mW/(m K)) |
| --- | --- | --- | --- | --- | --- |
| 1 | 1.10 | 29.8 | 1.696 | 0.0221 | 343.1 |
| 2 | 1.26 | 29.8 | 1.534 | 0.0285 | 319.4 |
| 3 | 1.42 | 29.8 | 1.118 | 0.0313 | 106.6 |
| 4 | 1.53 | 30.1 | 0.854 | 0.0262 | 67.0 |
| 5 | 1.61 | 30.1 | 0.611 | 0.0295 | 33.6 |
| 6 | 1.70 | 30.0 | 0.632 | 0.0265 | 42.6 |
| 7 | 1.80 | 30.0 | 0.720 | 0.0255 | 60.7 |
| 8 | 1.90 | 30.0 | 0.742 | 0.0293 | 51.3 |
| 9 | 1.96 | 30.0 | 0.660 | 0.0293 | 44.6 |
| 10 | 2.05 | 30.0 | 0.479 | 0.0238 | 22.0 |
| 11 | 2.12 | 29.9 | 0.538 | 0.0245 | 27.9 |
| 12 | 2.19 | 29.9 | 0.710 | 0.0256 | 44.2 |
| 13 | 2.25 | 29.9 | 0.609 | 0.0339 | 25.9 |
| 14 | 2.35 | 29.9 | 0.601 | 0.0284 | 28.0 |
| 15 | 2.43 | 29.8 | 0.546 | 0.0380 | 19.4 |
| 16 | 2.51 | 29.8 | 0.669 | 0.0413 | 25.3 |
| 17 | 2.64 | 29.8 | 0.671 | 0.0609 | 14.9 |
| 18 | 2.69 | 29.8 | 0.584 | 0.0595 | 12.5 |
| 19 | 2.75 | 29.7 | 0.605 | 0.0557 | 14.6 |
| 20 | 2.81 | 29.7 | 0.544 | 0.0629 | 10.0 |
| 21 | 2.89 | 29.7 | 0.648 | 0.0510 | 19.1 |
| 22 | 2.95 | 29.7 | 0.564 | 0.0562 | 12.8 |
| 23 | 3.08 | 29.6 | 0.630 | 0.0699 | 13.4 |
| 24 | 3.14 | 29.6 | 0.485 | 0.0619 | 7.8 |
| 25 | 3.30 | 29.5 | 0.905 | 0.1325 | 17.5 |
| 26 | 3.52 | 29.4 | 1.298 | 0.1405 | 26.4 |
| 27 | 3.75 | 29.3 | 1.406 | 0.1610 | 28.0 |
| 28 | 4.01 | 29.2 | 1.810 | 0.1988 | 31.2 |
| 29 | 4.29 | 29.1 | 1.465 | 0.2060 | 20.9 |
| 30 | 4.56 | 28.9 | 1.311 | 0.2250 | 16.7 |
| 31 | 4.74 | 28.8 | 1.254 | 0.2390 | 13.5 |
| 32 | 4.94 | 28.7 | 1.137 | 0.2585 | 10.3 |
| 33 | 5.15 | 28.6 | 1.080 | 0.2254 | 10.7 |
| 34 | 5.36 | 28.4 | 1.020 | 0.2089 | 9.9 |
| 35 | 5.59 | 28.3 | 0.822 | 0.2041 | 6.8 |
| 36 | 5.78 | 28.2 | 0.696 | 0.1986 | 4.8 |
| 37 | 6.00 | 28.0 | 0.712 | 0.1954 | 4.9 |
| 38 | 6.22 | 27.8 | 0.676 | 0.2188 | 3.9 |
| 39 | 6.39 | 27.7 | 0.673 | 0.2396 | 3.4 |
| 40 | 6.60 | 27.6 | 0.656 | 0.2246 | 3.6 |
| 41 | 6.80 | 27.4 | 0.650 | 0.2233 | 3.4 |
| 42 | 6.97 | 27.3 | 0.765 | 0.2174 | 5.1 |
| 43 | 7.18 | 27.1 | 0.800 | 0.2065 | 5.6 |
| 44 | 7.33 | 27.0 | 0.701 | 0.2060 | 4.3 |
| 45 | 7.53 | 26.8 | 0.795 | 0.2119 | 4.7 |
| 46 | 7.70 | 26.7 | 0.776 | 0.2311 | 4.2 |
| 47 | 7.86 | 26.5 | 0.713 | 0.2344 | 3.5 |
| 48 | 8.05 | 26.4 | 0.734 | 0.2608 | 3.3 |
| 49 | 8.31 | 26.1 | 0.639 | 0.2997 | 2.2 |
| 50 | 8.55 | 25.9 | 0.433 | 0.3189 | 1.0 |
| 51 | 8.73 | 25.8 | 0.566 | 0.3157 | 1.8 |
| 52 | 8.92 | 25.6 | 0.453 | 0.2936 | 1.2 |
| 53 | 9.10 | 25.4 | 0.498 | 0.3194 | 1.5 |
| 54 | 9.23 | 25.3 | 0.639 | 0.3235 | 2.2 |
| 55 | 9.56 | 25.0 | 0.605 | 0.3416 | 1.7 |
| 56 | 9.76 | 24.8 | 0.496 | 0.3628 | 1.0 |
| 57 | 10.71 | 23.8 | 0.644 | 0.5100 | 2.7 |
| 58 | 10.90 | 23.6 | 0.922 | 0.4198 | 4.5 |
| 59 | 10.97 | 23.5 | 0.934 | 0.4427 | 4.5 |
| 60 | 11.09 | 23.4 | 0.748 | 0.5007 | 2.1 |
| 61 | 11.20 | 23.3 | 0.878 | 0.4090 | 3.0 |
| 62 | 11.31 | 23.2 | 0.733 | 0.4805 | 2.4 |
| 63 | 11.40 | 23.1 | 0.854 | 0.4730 | 3.8 |
| 64 | 11.52 | 22.9 | 0.907 | 0.4454 | 4.2 |
| 65 | 12.16 | 22.3 | 0.552 | 0.5445 | 0.8 |
| 66 | 12.30 | 22.1 | 0.744 | 0.5431 | 1.5 |
| 67 | 12.40 | 22.0 | 0.655 | 0.5236 | 1.3 |
| 68 | 12.55 | 21.8 | 0.621 | 0.5237 | 1.0 |
| 69 | 12.65 | 21.7 | 0.649 | 0.5071 | 1.1 |
| 70 | 12.81 | 21.5 | 0.455 | 0.5333 | 0.6 |
| 71 | 12.98 | 21.4 | 0.346 | 0.5547 | 0.3 |
| 72 | 13.08 | 21.2 | 0.378 | 0.5311 | 0.4 |
| 73 | 13.23 | 21.1 | 0.414 | 0.5267 | 0.4 |
| 74 | 13.38 | 20.9 | 0.555 | 0.5548 | 0.9 |
| 75 | 13.52 | 20.8 | 0.643 | 0.5482 | 1.1 |
| 76 | 13.70 | 20.6 | 0.577 | 0.5568 | 0.8 |
| 77 | 13.92 | 20.3 | 0.544 | 0.6127 | 0.8 |
| 78 | 14.05 | 20.2 | 0.372 | 0.7193 | 0.3 |
| 79 | 14.21 | 20.0 | 0.432 | 0.6084 | 0.4 |
| 80 | 14.40 | 19.8 | 0.694 | 0.5452 | 1.4 |
| 81 | 14.58 | 19.6 | 0.636 | 0.4601 | 1.6 |
| 82 | 14.80 | 19.3 | 0.587 | 0.4486 | 1.0 |
| 83 | 14.88 | 19.2 | 0.460 | 0.4600 | 0.6 |
| 84 | 14.94 | 19.2 | 0.513 | 0.4393 | 0.9 |
| 85 | 15.01 | 19.1 | 0.525 | 0.5053 | 0.7 |
| 86 | 15.18 | 18.9 | 0.782 | 0.5950 | 1.6 |
| 87 | 15.26 | 18.8 | 0.821 | 0.6138 | 1.7 |
| 88 | 15.35 | 18.7 | 0.840 | 0.5902 | 2.0 |
| 89 | 15.48 | 18.6 | 0.740 | 0.6932 | 1.4 |
| 90 | 15.66 | 18.4 | 0.563 | 0.8761 | 0.5 |
| 91 | 15.78 | 18.2 | 0.581 | 0.8609 | 0.6 |
| 92 | 15.93 | 18.1 | 0.696 | 0.7894 | 0.8 |
| 93 | 16.15 | 17.8 | 0.749 | 0.7646 | 1.1 |
| 94 | 16.40 | 17.5 | 0.740 | 0.7707 | 0.9 |
| 95 | 16.72 | 17.2 | 0.733 | 0.8113 | 0.7 |
| 96 | 17.02 | 16.9 | 0.585 | 1.0361 | 0.4 |
| 97 | 17.74 | 16.1 | 0.671 | 1.2872 | 0.3 |
| 98 | 18.20 | 15.6 | 0.560 | 1.1416 | 0.3 |
| 99 | 18.63 | 15.1 | 0.641 | 1.4920 | 0.3 |
| 100 | 19.00 | 14.7 | 0.306 | 1.3141 | 0.1 |
| 101 | 19.52 | 14.2 | 0.419 | 1.1859 | 0.1 |
| 102 | 19.88 | 13.8 | 0.405 | 0.9305 | 0.1 |
| 103 | 20.88 | 12.8 | 0.198 | 1.0434 | 0.0 |
| 104 | 21.73 | 12.0 | 0.119 | 1.2444 | 0.0 |
| 105 | 24.44 | 9.6 | 0.099 | 1.1566 | 0.0 |
| 106 | 26.05 | 8.4 | 0.201 | 0.9681 | 0.0 |
| 107 | 26.19 | 8.3 | 0.266 | 0.8812 | 0.0 |
| 108 | 26.35 | 8.2 | 0.180 | 0.9755 | 0.0 |
| 109 | 26.71 | 7.9 | 0.282 | 0.9451 | 0.1 |
| 110 | 26.78 | 7.9 | 0.358 | 0.9075 | 0.1 |
| 111 | 26.92 | 7.8 | 0.412 | 0.8605 | 0.1 |
| 112 | 27.42 | 7.4 | 0.225 | 0.8064 | 0.0 |
| 113 | 27.66 | 7.3 | 0.292 | 0.8663 | 0.0 |
| 114 | 27.85 | 7.1 | 0.273 | 1.0358 | 0.0 |
| 115 | 28.06 | 7.0 | 0.485 | 0.9329 | 0.1 |
| 116 | 28.34 | 6.8 | 0.253 | 1.0322 | 0.0 |
| 117 | 28.60 | 6.7 | 0.262 | 1.0564 | 0.0 |
| 118 | 28.72 | 6.6 | 0.295 | 1.0035 | 0.0 |
| 119 | 29.24 | 6.3 | 0.267 | 1.2264 | 0.0 |
| 120 | 29.86 | 5.9 | 0.102 | 1.4818 | 0.0 |
| 121 | 30.59 | 5.5 | 0.239 | 0.8407 | 0.0 |
| 122 | 30.84 | 5.4 | 0.234 | 0.8897 | 0.0 |
| 123 | 31.07 | 5.3 | 0.440 | 0.7208 | 0.1 |
| 124 | 31.80 | 4.9 | 0.339 | 0.8065 | 0.0 |
| 125 | 31.90 | 4.8 | 0.269 | 0.9595 | 0.0 |
| 126 | 32.03 | 4.8 | 0.241 | 0.8444 | 0.0 |
| 127 | 32.24 | 4.7 | 0.241 | 0.9469 | 0.0 |
| 128 | 33.38 | 4.2 | 0.379 | 0.9387 | 0.0 |
| 129 | 105.10 | 0.0 | 0.065 | the rule fails | 0.0 |
| 130 | 105.28 | 0.0 | 0.078 | the rule fails | 0.0 |
| 131 | 105.61 | 0.0 | 0.147 | the rule fails | 0.0 |
| 132 | 106.08 | 0.0 | 0.032 | the rule fails | 0.0 |
| 133 | 106.39 | 0.0 | 0.054 | the rule fails | 0.0 |
| 134 | 106.77 | 0.0 | 0.139 | the rule fails | 0.0 |
| 135 | 107.11 | 0.0 | 0.125 | the rule fails | 0.0 |
| 136 | 107.91 | 0.0 | 0.054 | the rule fails | 0.0 |
| 137 | 110.06 | 0.0 | 0.090 | the rule fails | 0.0 |
| 138 | 110.10 | 0.0 | 0.117 | the rule fails | 0.0 |
| 139 | 111.78 | 0.0 | 0.068 | the rule fails | 0.0 |
| 140 | 112.50 | 0.0 | 0.057 | the rule fails | 0.0 |
| 141 | 112.52 | 0.0 | 0.064 | the rule fails | 0.0 |
| 142 | 112.79 | 0.0 | 0.030 | the rule fails | 0.0 |
| 143 | 113.15 | 0.0 | 0.035 | the rule fails | 0.0 |
| 144 | 113.18 | 0.0 | 0.023 | the rule fails | 0.0 |

The heat capacity comes to 2.69 MJ/(m³ K), and the last column to 1.68 W/(m K). The mean mode moves at 0.71 km/s. Weighted by the particle conductivity, the median speed is 1.84 km/s, the median lifetime 6.8 ps and the median mean free path 10 nm.

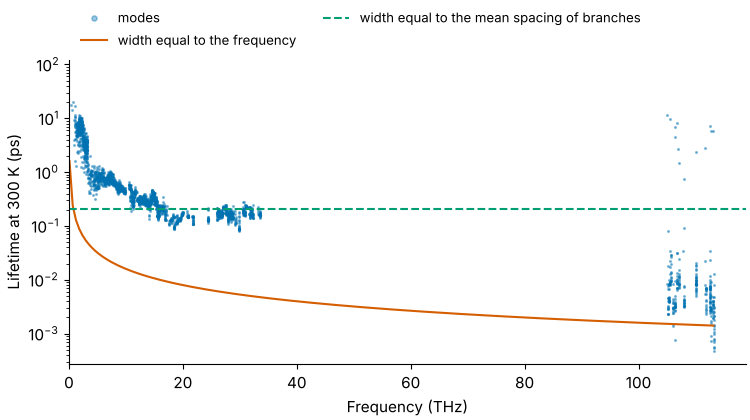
The lifetimes at 300 K of 2,500 modes of S33, picked at random from the mesh's distinct wave vectors. Modes below the dashed line overlap their neighbours, as do some above it where branches crowd. Below the solid line a mode would hardly oscillate, and 14 of those drawn lie there. The short lifetimes in flat branches from 105.1 THz up are probably artefacts of the rule for isotopes, which fails there.

#### The conductivity

Conductivities are in W/(m K). x, y and z are the Cartesian axes in which the conventional cell's unit vectors are a = (1.000, 0.000, 0.000), b = (0.291, 0.957, 0.000), c = (0.015, 0.004, 1.000).

| T (K) | xx | yy | zz | yz | xz | xy | Mean as particles | Mean between branches | Mean in total | Width ÷ frequency, capped at 100%, mean by heat capacity |
| --- | --- | --- | --- | --- | --- | --- | --- | --- | --- | --- |
| 50 | 9.340 | 24.510 | 8.957 | 0.135 | −0.296 | 2.237 | 14.081 | 0.188 | 14.269 | 0.2% |
| 100 | 4.595 | 10.143 | 4.489 | 0.051 | −0.151 | 1.061 | 5.976 | 0.433 | 6.409 | 0.7% |
| 150 | 3.342 | 6.384 | 3.311 | 0.046 | −0.121 | 0.702 | 3.696 | 0.650 | 4.346 | 1.3% |
| 200 | 2.804 | 4.766 | 2.825 | 0.046 | −0.110 | 0.541 | 2.650 | 0.814 | 3.465 | 2.0% |
| 300 | 2.345 | 3.349 | 2.429 | 0.048 | −0.104 | 0.393 | 1.685 | 1.022 | 2.707 | 3.2% |
| 400 | 2.148 | 2.712 | 2.264 | 0.049 | −0.103 | 0.320 | 1.235 | 1.139 | 2.375 | 4.3% |
| 500 | 2.040 | 2.349 | 2.173 | 0.050 | −0.103 | 0.275 | 0.976 | 1.211 | 2.187 | 5.5% |
| 600 | 1.971 | 2.113 | 2.113 | 0.051 | −0.104 | 0.244 | 0.808 | 1.258 | 2.066 | 6.6% |
| 750 | 1.904 | 1.879 | 2.053 | 0.052 | −0.105 | 0.211 | 0.642 | 1.303 | 1.945 | 8.2% |
| 900 | 1.860 | 1.723 | 2.012 | 0.053 | −0.106 | 0.187 | 0.533 | 1.331 | 1.865 | 9.8% |

At 300 K the principal values are 2.16, 2.48 and 3.48, and the terms between branches give 38% of the mean. From 300 to 600 K the mean goes as T to the power −0.39, where particles with a classical heat capacity would give −1. The value at 50 K hangs on few modes, and is the least sure.

With the heat capacity C, the mean conductivity gives the diffusivity κ/C, which sets how fast a change of temperature spreads, and the effusivity √(κC), which sets how much heat a surface takes up.

| T (K) | κ (W/(m K)) | C (MJ/(m³ K)) | Diffusivity (mm²/s) | Effusivity (W √s/(m² K)) |
| --- | --- | --- | --- | --- |
| 100 | 6.41 | 1.20 | 5.33 | 2780 |
| 300 | 2.71 | 2.69 | 1.01 | 2700 |
| 600 | 2.07 | 3.44 | 0.601 | 2660 |

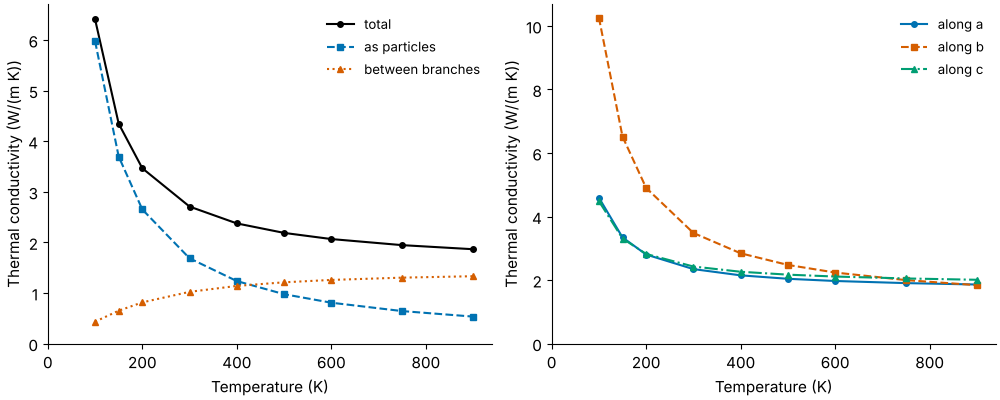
The lattice's thermal conductivity of S33, from the first run (on a mesh, with Lorentzian lines), as the mean over directions with its two parts (left), and in total along the conventional cell's axes (right).

#### Which phonons carry it

| Frequency (THz) | Particle conductivity at 300 K (mW/(m K)) |
| --- | --- |
| 0.00 to 5.66 | 1557.4 |
| 5.66 to 11.32 | 85.1 |
| 11.32 to 16.98 | 39.9 |
| 16.98 to 22.64 | 1.6 |
| 22.64 to 28.30 | 0.6 |
| 28.30 to 33.96 | 0.4 |
| 33.96 to 39.62 | 0.0 |
| 39.62 to 45.28 | 0.0 |
| 45.28 to 50.94 | 0.0 |
| 50.94 to 56.60 | 0.0 |
| 56.60 to 62.26 | 0.0 |
| 62.26 to 67.92 | 0.0 |
| 67.92 to 73.58 | 0.0 |
| 73.58 to 79.24 | 0.0 |
| 79.24 to 84.90 | 0.0 |
| 84.90 to 90.56 | 0.0 |
| 90.56 to 96.22 | 0.0 |
| 96.22 to 101.88 | 0.0 |
| 101.88 to 107.54 | 0.0 |
| 107.54 to 113.20 | 0.0 |

| Mean free path up to (nm) | Share of the particle conductivity |
| --- | --- |
| 0.12 | 0.3% |
| 0.24 | 1.0% |
| 0.48 | 3.4% |
| 0.96 | 8.4% |
| 1.9 | 16.2% |
| 3.9 | 27.5% |
| 7.7 | 44.1% |
| 15 | 65.3% |
| 31 | 79.3% |
| 62 | 86.8% |

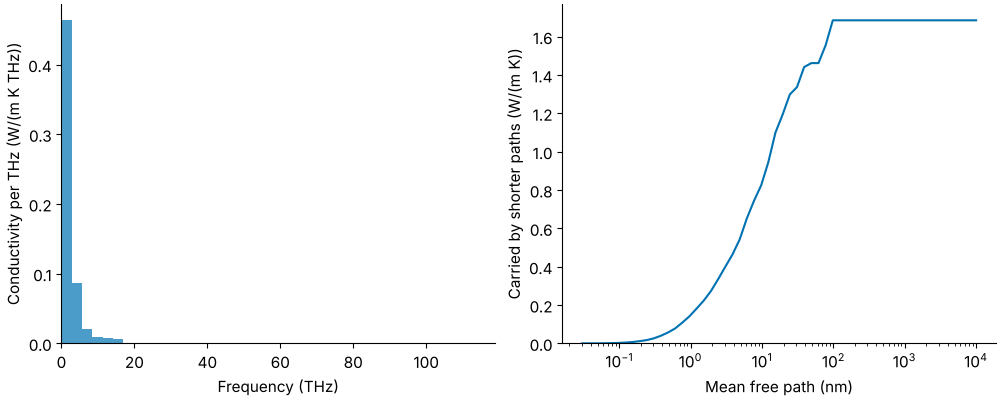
Which phonons of S33 carry the particle part of the conductivity at 300 K, by frequency (left) and accumulated over mean free path (right). Half of it comes from under 1.6 THz, and half from paths shorter than 10 nm.

Walls a distance L apart add a rate of about v/L to each mode. This is the mean conductivity with them, taking the terms between branches as unchanged, beside that of an isotopically pure crystal.

| T (K) | Large crystal | L = 10 nm | L = 30 nm | L = 100 nm | L = 1,000 nm | No isotopes |
| --- | --- | --- | --- | --- | --- | --- |
| 100 | 6.41 | 1.87 | 2.95 | 4.29 | 5.97 | 6.54 |
| 300 | 2.71 | 1.90 | 2.21 | 2.48 | 2.68 | 2.72 |
| 600 | 2.07 | 1.79 | 1.92 | 2.01 | 2.06 | 2.07 |

#### Convergence

At 300 K, as means over directions in W/(m K):

| Run | Wave vectors | Range of the constants (Å) | As particles | Between branches | Total |
| --- | --- | --- | --- | --- | --- |
| Main | 90 | 4.58 | 1.685 | 1.022 | 2.707 |
| Coarser mesh | 40 | 4.58 | 1.431 | 1.062 | 2.494 |
| Coarser mesh and shorter range | 40 | 3.75 | 1.505 | 1.060 | 2.565 |

The runs' differences give an error bar on the mean at 300 K. Where the finer mesh gives more, what a mesh misses is taken to go as its spacing.

| Source | Arithmetic | Change (W/(m K)) |
| --- | --- | --- |
| Mesh, carried on to an endless one | (2.707 − 2.494)/(∛(90/40) − 1) | 0.686 |
| Range of the constants | 2.565 − 2.494 | 0.071 |

The root of the sum of their squares is 0.690 W/(m K).

A finite mesh misses the longest sound waves, and relaxation times treat collisions that keep the crystal momentum as if they resisted the flow. Both tend to make the value too low, and leaving out four-phonon scattering and defects makes it too high.

### The polymorph's values

At 300 K the mean is 2.7 ± 0.7 W/(m K). That bar is the mean's alone, and covers the mesh and the range of the third-order constants, but those constants weren't tested against DFT for S33. It doesn't cover the harmonic supercell's size, four-phonon scattering, the shift of frequencies with temperature or defects, which may matter more.

At 300 K S33 conducts 2.34, 3.48 and 2.43 W/(m K) along its conventional axes a, b and c. Half of its particle part comes from mean free paths under 10 nm, and grains of 30 nm would bring the mean down to 2.21 W/(m K).

In S33 48% of the rms force at 100 K isn't harmonic, so its values at that temperature and above are rough. No separate long-range electric term is added to the phonons, so the splitting of longitudinal from transverse optical modes is missing at Γ and rough near it. The values are for a perfect crystal, and assume that the phase survives at each temperature.



## Inelastic neutron scattering of polymorph S33

The phonons here are calculated in the learned interatomic potential that was used for the structure search.

A neutron that creates a phonon loses that phonon's energy, so the scattering at each momentum transfer Q maps the spectrum. For one mode of angular frequency ω and eigenvector e, the strength is |Σ b·exp(−Q·U·Q/2)·(Q·e)/√m|²·(n + 1)·ħ/(2ω). Σ runs over the primitive cell's N atoms, b is the natural element's coherent scattering length in pymatgen's table, U the atom's mean square displacement, m its mass and n the mode's occupation. The dynamical matrix is taken at Q with the atoms' positions in its phases, so e already holds the phase factor through which the atoms interfere. S(Q, E) is the sum of the strengths in an energy bin, averaged over the directions of Q, and divided by N and by the bin's width. Modes under 0.1 THz are left out.

### Polymorph S33

The phonons are the learned potential's, from a supercell of 576 atoms. In each of 40 shells of Q, 0.25 1/Å thick, 100 vectors were drawn at random. The table gives S(Q, E) in thousandths of fm² per meV and atom, averaged over ranges of Q in 1/Å. Empty rows are skipped. Below the optical modes the scattering comes from few of the vectors, and is the least sure. Warming fills the low modes, but its thermal factor also weakens every one-phonon line, so the warm spectrum can lie under the cold one at high energies.

| Energy (meV) | 20 K, Q 0 to 2 | 20 K, Q 2 to 4 | 20 K, Q 4 to 6 | 20 K, Q 6 to 8 | 20 K, Q 8 to 10 | 300 K, Q 2 to 10 |
| --- | --- | --- | --- | --- | --- | --- |
| 0.0 to 2.6 | 0.1 | 6.0 | 10.1 | 20.1 | 48.5 | 109.5 |
| 2.6 to 5.2 | 0.3 | 14.7 | 39.6 | 43.7 | 65.5 | 144.1 |
| 5.2 to 7.8 | 1.9 | 26.5 | 73.0 | 110.2 | 166.5 | 214.1 |
| 7.8 to 10.4 | 3.0 | 26.7 | 68.6 | 111.9 | 158.6 | 162.4 |
| 10.4 to 12.9 | 2.0 | 27.3 | 67.8 | 116.9 | 157.0 | 141.5 |
| 12.9 to 15.5 | 0.7 | 16.2 | 41.8 | 46.2 | 83.8 | 60.5 |
| 15.5 to 18.1 | 0.3 | 15.0 | 41.1 | 46.2 | 69.2 | 49.4 |
| 18.1 to 20.7 | 0.5 | 20.7 | 49.3 | 62.5 | 84.9 | 56.6 |
| 20.7 to 23.3 | 0.6 | 17.4 | 44.2 | 54.5 | 78.1 | 47.3 |
| 23.3 to 25.9 | 0.7 | 15.7 | 42.2 | 46.3 | 72.1 | 40.4 |
| 25.9 to 28.5 | 0.9 | 15.9 | 42.8 | 50.0 | 73.6 | 39.0 |
| 28.5 to 31.1 | 1.0 | 16.8 | 42.5 | 48.0 | 67.6 | 36.2 |
| 31.1 to 33.7 | 0.9 | 14.7 | 35.4 | 40.1 | 60.9 | 30.1 |
| 33.7 to 36.3 | 1.0 | 12.7 | 30.1 | 36.2 | 50.6 | 25.2 |
| 36.3 to 38.8 | 0.9 | 12.0 | 31.3 | 38.1 | 53.9 | 25.3 |
| 38.8 to 41.4 | 0.5 | 7.2 | 17.3 | 21.1 | 33.3 | 14.3 |
| 41.4 to 44.0 | 0.1 | 1.4 | 3.2 | 5.4 | 7.1 | 3.1 |
| 44.0 to 46.6 | 0.5 | 7.1 | 16.9 | 25.3 | 34.2 | 14.8 |
| 46.6 to 49.2 | 0.2 | 3.5 | 9.4 | 12.4 | 17.7 | 7.5 |
| 49.2 to 51.8 | 0.5 | 5.9 | 14.7 | 23.0 | 29.5 | 12.3 |
| 51.8 to 54.4 | 0.6 | 7.1 | 19.4 | 30.0 | 40.8 | 16.2 |
| 54.4 to 57.0 | 0.5 | 5.5 | 14.2 | 22.0 | 28.4 | 11.4 |
| 57.0 to 59.6 | 0.4 | 5.0 | 11.9 | 20.0 | 22.6 | 9.6 |
| 59.6 to 62.1 | 0.6 | 7.2 | 19.4 | 31.4 | 41.6 | 16.1 |
| 62.1 to 64.7 | 0.7 | 7.7 | 19.3 | 29.2 | 35.3 | 14.6 |
| 64.7 to 67.3 | 0.5 | 6.5 | 12.8 | 19.4 | 20.9 | 9.3 |
| 67.3 to 69.9 | 0.3 | 3.4 | 5.9 | 9.3 | 10.6 | 4.5 |
| 69.9 to 72.5 | 0.3 | 2.5 | 4.6 | 4.9 | 6.0 | 2.5 |
| 72.5 to 75.1 | 1.0 | 6.3 | 10.3 | 11.4 | 10.2 | 4.9 |
| 75.1 to 77.7 | 1.2 | 7.5 | 12.4 | 13.5 | 11.8 | 5.9 |
| 77.7 to 80.3 | 1.6 | 7.9 | 13.1 | 15.3 | 12.8 | 6.3 |
| 80.3 to 82.9 | 1.4 | 10.5 | 16.7 | 19.7 | 16.0 | 8.5 |
| 82.9 to 85.5 | 0.1 | 0.5 | 0.7 | 0.8 | 0.9 | 0.4 |
| 85.5 to 88.0 | 0.9 | 6.2 | 10.7 | 13.3 | 11.2 | 6.2 |
| 88.0 to 90.6 | 1.0 | 5.4 | 10.5 | 13.9 | 11.3 | 6.3 |
| 98.4 to 101.0 | 0.2 | 1.4 | 1.6 | 2.8 | 2.0 | 1.3 |
| 101.0 to 103.6 | 0.6 | 4.5 | 8.9 | 11.5 | 10.0 | 5.6 |
| 106.2 to 108.8 | 1.1 | 11.7 | 20.7 | 24.2 | 21.7 | 11.8 |
| 108.8 to 111.4 | 2.2 | 18.4 | 35.0 | 42.1 | 39.0 | 20.6 |
| 111.4 to 113.9 | 1.4 | 8.8 | 15.2 | 17.4 | 16.7 | 8.9 |
| 113.9 to 116.5 | 2.8 | 15.6 | 29.4 | 32.8 | 30.2 | 16.4 |
| 116.5 to 119.1 | 3.3 | 16.0 | 29.0 | 34.8 | 34.2 | 17.8 |
| 119.1 to 121.7 | 1.1 | 4.7 | 10.0 | 12.4 | 11.3 | 5.9 |
| 121.7 to 124.3 | 0.8 | 4.8 | 9.0 | 12.0 | 12.0 | 6.3 |
| 124.3 to 126.9 | 0.7 | 3.8 | 8.3 | 10.0 | 10.3 | 5.3 |
| 126.9 to 129.5 | 1.9 | 9.3 | 20.1 | 26.0 | 24.5 | 13.1 |
| 129.5 to 132.1 | 2.5 | 6.9 | 14.9 | 18.5 | 17.6 | 9.3 |
| 132.1 to 134.7 | 3.5 | 9.3 | 20.3 | 27.5 | 25.4 | 13.2 |
| 134.7 to 137.2 | 0.0 | 0.1 | 0.2 | 0.1 | 0.3 | 0.1 |
| 137.2 to 139.8 | 1.4 | 3.6 | 9.1 | 9.8 | 9.8 | 5.3 |
| 432.5 to 435.0 | 0.2 | 1.3 | 2.6 | 4.9 | 5.0 | 2.0 |
| 435.0 to 437.6 | 0.4 | 2.4 | 5.3 | 9.6 | 10.1 | 4.1 |
| 437.6 to 440.2 | 0.4 | 2.4 | 5.2 | 9.3 | 10.1 | 4.1 |
| 440.2 to 442.8 | 0.2 | 1.4 | 2.9 | 5.5 | 5.8 | 2.3 |
| 442.8 to 445.4 | 0.2 | 1.0 | 2.2 | 4.1 | 4.0 | 1.7 |
| 445.4 to 448.0 | 0.3 | 1.2 | 2.7 | 4.3 | 4.3 | 1.8 |
| 453.2 to 455.8 | 0.5 | 2.3 | 5.1 | 8.0 | 8.3 | 3.2 |
| 460.9 to 463.5 | 0.2 | 1.1 | 2.4 | 3.9 | 3.8 | 1.5 |
| 463.5 to 466.1 | 0.4 | 2.2 | 4.8 | 7.4 | 7.2 | 2.7 |
| 466.1 to 468.7 | 0.7 | 3.3 | 7.1 | 11.4 | 10.6 | 4.2 |

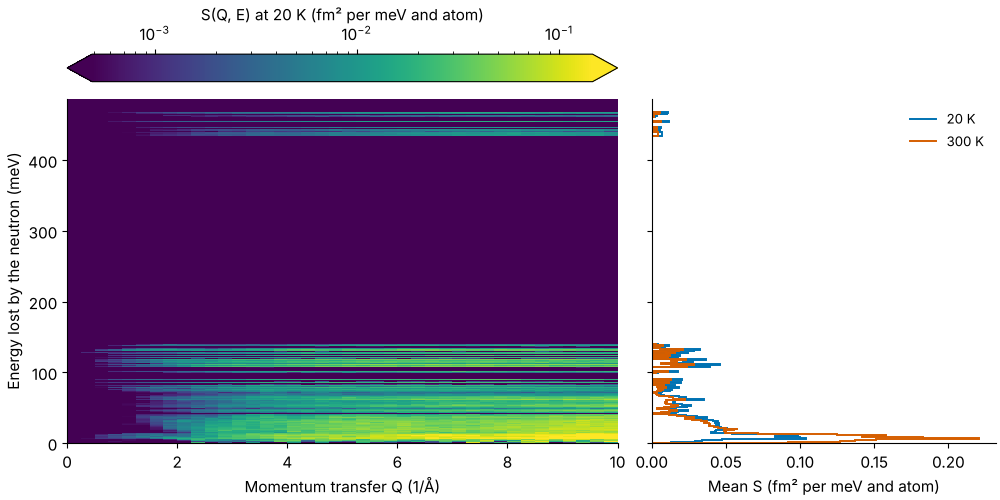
The coherent one-phonon scattering by a powder of S33 at 20 K (left, on a logarithmic scale), and its mean over Q from 2 to 10 1/Å at two temperatures (right). The speckle comes from sampling 100 vectors in each shell of Q.

These are the peaks of the mean spectrum at 20 K. A peak is a bin, 1.29 meV wide, that stands over three combined standard errors above the dip between it and any higher one. The search starts after the first bin that lies wholly above 0.1 THz, and at most the ten highest are listed.

| Energy (meV) | THz | S (fm² per meV and atom) | Standard error of S over ten batches of directions |
| --- | --- | --- | --- |
| 7.1 | 1.72 | 0.1038 | ±0.0024 |
| 11.0 | 2.66 | 0.0985 | ±0.0027 |
| 20.1 | 4.85 | 0.0563 | ±0.0016 |
| 36.9 | 8.92 | 0.0373 | ±0.0007 |
| 61.5 | 14.87 | 0.0351 | ±0.0010 |
| 108.1 | 26.14 | 0.0391 | ±0.0007 |
| 110.7 | 26.77 | 0.0457 | ±0.0009 |
| 115.9 | 28.02 | 0.0278 | ±0.0007 |
| 118.5 | 28.65 | 0.0362 | ±0.0004 |
| 132.7 | 32.09 | 0.0325 | ±0.0009 |

### Limits

As a test, six supercells were drawn from the harmonic phonons' own distribution of displacements, with zero-point motion. This is the rms force that the harmonic constants miss in them, as a share of the whole, at the first of 100, 300 and 600 K where it passes 40%. A large share need not shift an element's mean frequency much.

| T (K) | All atoms of S33 | H | Li | O | Ag |
| --- | --- | --- | --- | --- | --- |
| 100 | 48% | 49% | 29% | 48% | 20% |

The bars cover the sampling alone. Incoherent scattering, absorption, scattering by several phonons and the modes' widths are left out, as is which Q and E an instrument can reach. In S33 48% of the rms force at 100 K isn't harmonic, so its values at that temperature and above are rough. No separate long-range electric term is added to the phonons, so the splitting of longitudinal from transverse optical modes is missing at Γ and rough near it. Ordinary hydrogen scatters mostly incoherently, so a measured spectrum would follow its own motion instead.

## Powder patterns and thermal motion of polymorph S33

DFT here is VASP in r²SCAN+rVV10.

The phonons here are calculated in the learned interatomic potential that was used for the structure search.

A powder pattern is how a laboratory would recognise the phase. The lines' places follow from the cell by Bragg's law, λ = 2d sin θ, and their strengths from the structure factor F = Σ f·exp(−2π² g·U·g)·exp(2πi g·r), summed over the atoms. Here g is the reciprocal vector of length 1/d, r an atom's place, U its tensor of mean square displacements, and f its scattering strength. For X-rays f starts at the atomic number and falls with sin θ/λ, and for neutrons it's a fixed length, which doesn't grow with the atomic number. Both come from standard tables for neutral, natural atoms. The wavelength is set to λ = 1.5406 Å (copper Kα₁) throughout.

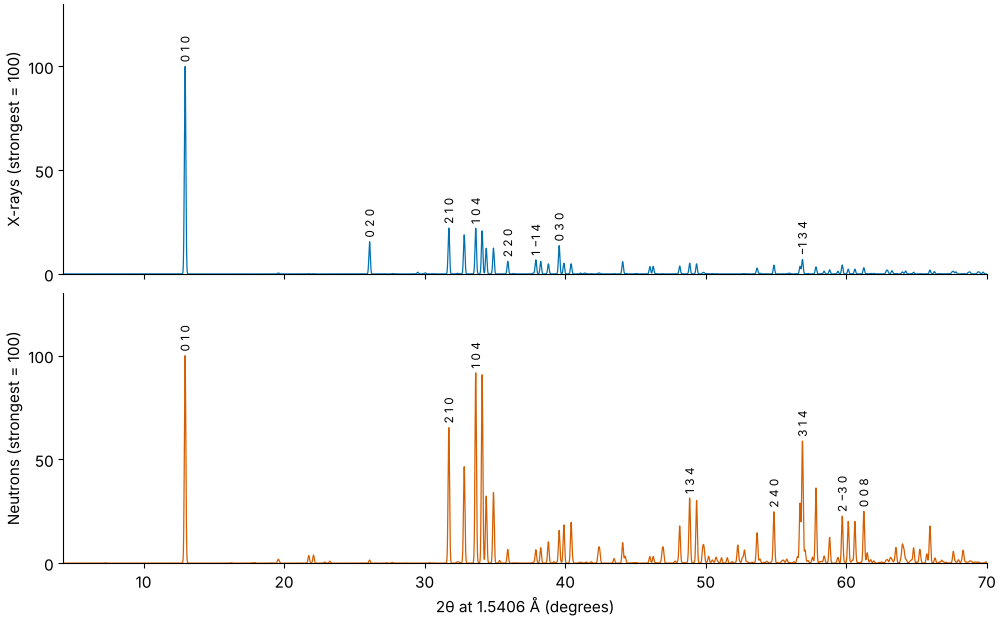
The calculated powder pattern of S33, for X-rays (top) and neutrons (bottom). Lines are given a full width of 0.12°, and some strong peaks are labelled, in the conventional cell of S33, by the reflection that adds the most at their top.

### Polymorph S33

DFT's static cell, in P1, has a = 5.553, b = 7.095 and c = 11.838 Å, with α = 89.5°, β = 89.4° and γ = 73.1°. The thermal strain comes from the learned potential's phonons in twelve strained cells. To first order it is the elastic compliance times Σ E·γ/V, where E is a mode's energy with its zero-point part, γ its Grüneisen tensor and V the volume. At 300 K that gives 2.31%, 0.23% and 2.21% along a, b and c. The cell then has a = 5.681, b = 7.111 and c = 12.099 Å, with α = 89.6°, β = 89.0° and γ = 73.8°, which is 5.2% larger in volume. The fractional coordinates are left as DFT's.

#### Thermal motion

An atom of mass m has U = Σ E·e·e*/(m·ω²), averaged over the mesh's wave vectors and summed over the branches, where E is a mode's energy with its zero-point part and e the atom's part of its eigenvector. These come from the learned potential's harmonic phonons, on a mesh of 10×8×4. A finite mesh misses a little of the longest waves' motion. At 300 K the distinct sites have the following, in Å², with B = 8π²U for the mean.

| Element and Wyckoff letter | x | y | z | Least U | Middle | Greatest | Mean U | B |
| --- | --- | --- | --- | --- | --- | --- | --- | --- |
| H a | 0.3094 | 0.1760 | 0.0334 | 0.0199 | 0.0268 | 0.0337 | 0.0268 | 2.11 |
| H a | 0.3246 | 0.8208 | 0.4642 | 0.0215 | 0.0321 | 0.0720 | 0.0419 | 3.31 |
| H a | 0.6510 | 0.1609 | 0.0287 | 0.0214 | 0.0301 | 0.0575 | 0.0363 | 2.87 |
| H a | 0.6691 | 0.8010 | 0.4604 | 0.0204 | 0.0264 | 0.0326 | 0.0265 | 2.09 |
| H a | 0.1417 | 0.1616 | 0.2129 | 0.0206 | 0.0313 | 0.0690 | 0.0403 | 3.18 |
| H a | 0.1826 | 0.8006 | 0.2869 | 0.0209 | 0.0263 | 0.0322 | 0.0264 | 2.09 |
| H a | 0.7932 | 0.1812 | 0.2112 | 0.0196 | 0.0266 | 0.0330 | 0.0264 | 2.08 |
| H a | 0.8359 | 0.8241 | 0.2887 | 0.0209 | 0.0321 | 0.0718 | 0.0416 | 3.29 |
| H a | 0.2891 | 0.1794 | 0.5358 | 0.0205 | 0.0278 | 0.0323 | 0.0268 | 2.12 |
| H a | 0.3334 | 0.8092 | 0.9932 | 0.0225 | 0.0306 | 0.0370 | 0.0300 | 2.37 |
| H a | 0.6346 | 0.1597 | 0.5369 | 0.0201 | 0.0313 | 0.0919 | 0.0478 | 3.77 |
| H a | 0.6821 | 0.8012 | 0.9688 | 0.0175 | 0.0271 | 0.0330 | 0.0258 | 2.04 |
| H a | 0.1608 | 0.1609 | 0.7222 | 0.0215 | 0.0291 | 0.0463 | 0.0323 | 2.55 |
| H a | 0.0880 | 0.8140 | 0.7677 | 0.0190 | 0.0330 | 0.0632 | 0.0384 | 3.03 |
| H a | 0.8213 | 0.1696 | 0.7094 | 0.0181 | 0.0272 | 0.0337 | 0.0263 | 2.08 |
| H a | 0.4488 | 0.8138 | 0.8464 | 0.0224 | 0.0273 | 0.0352 | 0.0283 | 2.24 |
| Li a | 0.0116 | 0.1046 | 0.4171 | 0.0143 | 0.0155 | 0.0213 | 0.0170 | 1.34 |
| Li a | 0.5132 | 0.1075 | 0.3302 | 0.0140 | 0.0156 | 0.0204 | 0.0166 | 1.31 |
| Li a | 0.4630 | 0.8803 | 0.1740 | 0.0136 | 0.0150 | 0.0194 | 0.0160 | 1.26 |
| Li a | 0.9571 | 0.8774 | 0.0838 | 0.0140 | 0.0158 | 0.0177 | 0.0159 | 1.25 |
| Li a | 0.0371 | 0.0960 | 0.9202 | 0.0138 | 0.0155 | 0.0189 | 0.0161 | 1.27 |
| Li a | 0.5457 | 0.0992 | 0.8259 | 0.0142 | 0.0163 | 0.0185 | 0.0163 | 1.29 |
| Li a | 0.4516 | 0.8762 | 0.6676 | 0.0137 | 0.0152 | 0.0211 | 0.0167 | 1.32 |
| Li a | 0.9443 | 0.8744 | 0.5732 | 0.0139 | 0.0175 | 0.0198 | 0.0171 | 1.35 |
| O a | 0.3093 | 0.1654 | 0.1909 | 0.0110 | 0.0157 | 0.0196 | 0.0154 | 1.22 |
| O a | 0.1795 | 0.7799 | 0.2050 | 0.0117 | 0.0145 | 0.0225 | 0.0162 | 1.28 |
| O a | 0.8158 | 0.1623 | 0.0550 | 0.0106 | 0.0155 | 0.0193 | 0.0151 | 1.20 |
| O a | 0.6767 | 0.7779 | 0.0503 | 0.0114 | 0.0130 | 0.0177 | 0.0141 | 1.11 |
| O a | 0.2939 | 0.2016 | 0.4541 | 0.0118 | 0.0140 | 0.0241 | 0.0166 | 1.31 |
| O a | 0.1612 | 0.8170 | 0.4375 | 0.0111 | 0.0153 | 0.0213 | 0.0159 | 1.25 |
| O a | 0.7991 | 0.2032 | 0.2925 | 0.0116 | 0.0140 | 0.0224 | 0.0160 | 1.26 |
| O a | 0.6682 | 0.8196 | 0.3096 | 0.0111 | 0.0142 | 0.0199 | 0.0151 | 1.19 |
| O a | 0.3238 | 0.1643 | 0.6921 | 0.0112 | 0.0162 | 0.0185 | 0.0153 | 1.21 |
| O a | 0.1626 | 0.7794 | 0.6938 | 0.0122 | 0.0150 | 0.0198 | 0.0156 | 1.23 |
| O a | 0.8033 | 0.1627 | 0.5553 | 0.0111 | 0.0151 | 0.0195 | 0.0152 | 1.20 |
| O a | 0.6602 | 0.7781 | 0.5421 | 0.0116 | 0.0138 | 0.0233 | 0.0162 | 1.28 |
| O a | 0.3212 | 0.1966 | 0.9517 | 0.0109 | 0.0144 | 0.0217 | 0.0157 | 1.24 |
| O a | 0.1823 | 0.8122 | 0.9511 | 0.0105 | 0.0149 | 0.0192 | 0.0149 | 1.17 |
| O a | 0.8371 | 0.1897 | 0.7907 | 0.0124 | 0.0137 | 0.0186 | 0.0149 | 1.17 |
| O a | 0.6154 | 0.8097 | 0.8168 | 0.0113 | 0.0141 | 0.0193 | 0.0149 | 1.18 |
| Ag a | 0.7251 | 0.5105 | 0.3060 | 0.0103 | 0.0136 | 0.0220 | 0.0153 | 1.21 |
| Ag a | 0.2534 | 0.4733 | 0.1912 | 0.0104 | 0.0138 | 0.0214 | 0.0152 | 1.20 |
| Ag a | 0.7597 | 0.4697 | 0.0574 | 0.0100 | 0.0136 | 0.0211 | 0.0149 | 1.18 |
| Ag a | 0.2189 | 0.5086 | 0.4406 | 0.0105 | 0.0137 | 0.0218 | 0.0153 | 1.21 |
| Ag a | 0.7473 | 0.4992 | 0.8046 | 0.0107 | 0.0137 | 0.0214 | 0.0153 | 1.21 |
| Ag a | 0.2560 | 0.4725 | 0.6903 | 0.0107 | 0.0136 | 0.0205 | 0.0149 | 1.18 |
| Ag a | 0.7434 | 0.4708 | 0.5550 | 0.0105 | 0.0131 | 0.0217 | 0.0151 | 1.19 |
| Ag a | 0.2359 | 0.5052 | 0.9404 | 0.0100 | 0.0138 | 0.0217 | 0.0152 | 1.20 |

| T (K) | Mean U of H | Mean U of Li | Mean U of O | Mean U of Ag |
| --- | --- | --- | --- | --- |
| 0 | 0.0189 | 0.0069 | 0.0045 | 0.0021 |
| 100 | 0.0216 | 0.0088 | 0.0068 | 0.0054 |
| 200 | 0.0267 | 0.0123 | 0.0109 | 0.0102 |
| 300 | 0.0326 | 0.0165 | 0.0154 | 0.0151 |
| 400 | 0.0392 | 0.0209 | 0.0201 | 0.0201 |
| 600 | 0.0533 | 0.0302 | 0.0297 | 0.0301 |
| 900 | 0.0758 | 0.0446 | 0.0442 | 0.0451 |

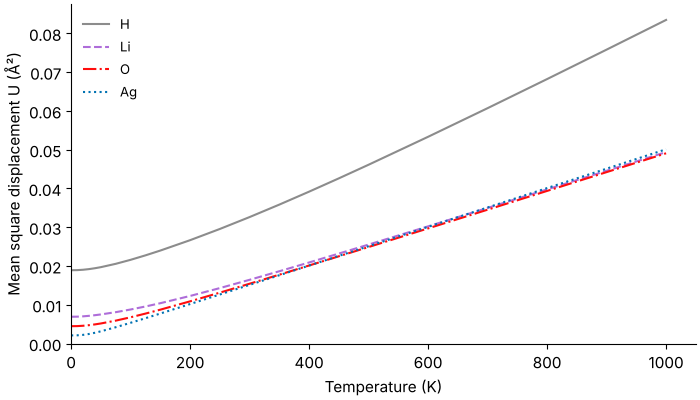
The harmonic mean square displacement along one direction in S33, averaged over directions and over each element's atoms. What remains at 0 K is zero-point motion.

#### The strongest X-ray line, worked through

For 0 1 0, d = 6.8268 Å, so 2θ = 12.96° and sin θ/λ = 0.0732 per Å. Each element's sum is over its atoms in the calculated cell of 48, and holds their phases and thermal factors.

| Element | f (electrons) | Sum, real part | Imaginary part |
| --- | --- | --- | --- |
| H | 0.92 | 6.791 | −0.441 |
| Li | 2.47 | 6.035 | −0.402 |
| O | 7.58 | 5.625 | −0.396 |
| Ag | 45.25 | −7.897 | 0.560 |

Adding f times each sum gives |F| = 294.3 electrons. The line's strength is |F|² times the number of equivalent reflections, 2, times the Lorentz and polarisation factor (1 + cos²2θ)/(sin²θ·cos θ) = 154.1. Neutrons have the same form without the factor 1 + cos²2θ.

#### Lines

From 2θ = 3.1° to 70°, 97 distinct reflections reach 1% of the strongest for X-rays or for neutrons. Reflections that overlap are listed apart.

| h k l | d (Å) | 2θ (°) | Equivalents | X-ray F (electrons) | X-ray strength (strongest = 100) | Neutron F (fm) | Neutron strength (strongest = 100) |
| --- | --- | --- | --- | --- | --- | --- | --- |
| 0 1 0 | 6.8268 | 12.96 | 2 | 294.3 | 100.0 | 51.1 | 100.0 |
| 0 1 2 | 4.5342 | 19.56 | 2 | 22.3 | 0.2 | 8.0 | 1.1 |
| 0 1 −2 | 4.5206 | 19.62 | 2 | 24.9 | 0.3 | 8.2 | 1.1 |
| 1 0 2 | 4.0818 | 21.76 | 2 | 20.2 | 0.2 | 16.3 | 3.7 |
| 1 0 −2 | 4.0198 | 22.10 | 2 | 17.7 | 0.1 | 17.0 | 3.9 |
| 0 2 0 | 3.4134 | 26.08 | 2 | 238.3 | 15.5 | 12.5 | 1.5 |
| 2 1 0 | 2.8184 | 31.72 | 2 | 350.7 | 22.1 | 98.4 | 65.3 |
| 2 0 0 | 2.7268 | 32.82 | 2 | 335.7 | 18.8 | 85.7 | 46.5 |
| 1 0 4 | 2.6623 | 33.64 | 2 | 372.8 | 22.0 | 123.0 | 91.5 |
| 1 0 −4 | 2.6278 | 34.09 | 2 | 367.4 | 20.7 | 124.0 | 90.7 |
| 1 1 4 | 2.6063 | 34.38 | 2 | 286.5 | 12.4 | 74.6 | 32.3 |
| 1 1 −4 | 2.5689 | 34.90 | 2 | 291.6 | 12.4 | 77.1 | 33.6 |
| 2 1 −2 | 2.5381 | 35.33 | 2 | 15.9 | 0.0 | 15.1 | 1.3 |
| 2 2 0 | 2.4984 | 35.92 | 2 | 208.3 | 6.0 | 33.7 | 6.1 |
| 1 −1 4 | 2.3712 | 37.91 | 2 | 229.7 | 6.4 | 35.4 | 6.1 |
| −1 1 4 | 2.3505 | 38.26 | 2 | 225.5 | 6.1 | 39.5 | 7.4 |
| 2 −1 0 | 2.3187 | 38.81 | 2 | 204.9 | 4.9 | 46.3 | 10.0 |
| 0 3 0 | 2.2756 | 39.57 | 2 | 350.8 | 13.6 | 58.7 | 15.5 |
| 1 2 4 | 2.2572 | 39.91 | 2 | 218.4 | 5.2 | 64.2 | 18.3 |
| 1 2 −4 | 2.2296 | 40.42 | 2 | 215.2 | 4.9 | 67.1 | 19.5 |
| 1 0 5 | 2.2244 | 40.52 | 2 | 14.2 | 0.0 | 15.6 | 1.0 |
| 0 3 2 | 2.1320 | 42.36 | 2 | 58.8 | 0.3 | 36.5 | 5.3 |
| 0 3 −2 | 2.1278 | 42.45 | 2 | 60.8 | 0.4 | 39.3 | 6.1 |
| 2 1 4 | 2.0798 | 43.48 | 2 | 38.8 | 0.1 | 24.2 | 2.2 |
| 2 3 0 | 2.0523 | 44.09 | 2 | 261.3 | 5.9 | 51.6 | 9.9 |
| 2 1 −4 | 2.0445 | 44.27 | 2 | 39.7 | 0.1 | 28.6 | 3.0 |
| 1 −2 4 | 1.9705 | 46.02 | 2 | 211.9 | 3.5 | 28.1 | 2.7 |
| −1 2 4 | 1.9608 | 46.26 | 2 | 216.9 | 3.7 | 30.6 | 3.2 |
| 0 1 6 | 1.9353 | 46.91 | 2 | 14.3 | 0.0 | 39.9 | 5.3 |
| 0 1 −6 | 1.9321 | 46.99 | 2 | 21.5 | 0.0 | 40.7 | 5.5 |
| 2 −2 0 | 1.8884 | 48.15 | 2 | 231.8 | 3.8 | 74.9 | 17.9 |
| 1 3 4 | 1.8626 | 48.86 | 2 | 273.1 | 5.1 | 99.5 | 30.8 |
| 1 3 −4 | 1.8452 | 49.35 | 2 | 268.6 | 4.9 | 99.3 | 30.2 |
| 1 −3 2 | 1.8299 | 49.79 | 2 | 87.7 | 0.5 | 45.3 | 6.2 |
| −1 3 2 | 1.8268 | 49.88 | 2 | 90.2 | 0.5 | 47.0 | 6.6 |
| 3 1 2 | 1.8156 | 50.21 | 2 | 19.0 | 0.0 | 28.7 | 2.4 |
| 2 −2 2 | 1.8072 | 50.46 | 2 | 50.9 | 0.2 | 19.7 | 1.1 |
| 3 1 −2 | 1.7983 | 50.73 | 2 | 20.5 | 0.0 | 18.5 | 1.0 |
| −2 2 2 | 1.7980 | 50.73 | 2 | 39.1 | 0.1 | 23.2 | 1.6 |
| 1 −1 6 | 1.7853 | 51.12 | 2 | 22.6 | 0.0 | 30.0 | 2.6 |
| −1 1 6 | 1.7721 | 51.53 | 2 | 18.1 | 0.0 | 29.6 | 2.5 |
| 3 0 2 | 1.7484 | 52.28 | 2 | 28.1 | 0.0 | 56.0 | 8.7 |
| 0 2 6 | 1.7383 | 52.61 | 2 | 33.6 | 0.1 | 28.9 | 2.3 |
| 0 2 −6 | 1.7337 | 52.76 | 2 | 39.8 | 0.1 | 26.0 | 1.9 |
| 3 0 −2 | 1.7336 | 52.76 | 2 | 20.5 | 0.0 | 38.2 | 4.0 |
| 1 4 2 | 1.7084 | 53.60 | 2 | 80.6 | 0.4 | 24.7 | 1.6 |
| 0 4 0 | 1.7067 | 53.66 | 2 | 216.1 | 2.6 | 71.6 | 13.7 |
| 1 4 −2 | 1.7009 | 53.86 | 2 | 76.5 | 0.3 | 26.8 | 1.9 |
| 2 4 0 | 1.6723 | 54.85 | 2 | 282.3 | 4.2 | 97.8 | 24.6 |
| 3 2 −3 | 1.6566 | 55.42 | 2 | 14.1 | 0.0 | 20.0 | 1.0 |
| 3 0 −3 | 1.6478 | 55.74 | 2 | 27.4 | 0.0 | 24.0 | 1.4 |
| 2 1 −6 | 1.6267 | 56.53 | 2 | 7.4 | 0.0 | 33.3 | 2.7 |
| 1 −3 4 | 1.6219 | 56.71 | 2 | 272.5 | 3.6 | 108.3 | 28.6 |
| −1 3 4 | 1.6177 | 56.87 | 2 | 269.9 | 3.6 | 110.6 | 29.7 |
| 3 1 4 | 1.6171 | 56.89 | 2 | 265.2 | 3.4 | 109.8 | 29.3 |
| 2 4 2 | 1.6170 | 56.90 | 2 | 55.6 | 0.2 | 23.6 | 1.4 |
| 3 3 2 | 1.6126 | 57.07 | 2 | 27.4 | 0.0 | 50.8 | 6.2 |
| 2 4 −2 | 1.6067 | 57.29 | 2 | 60.6 | 0.2 | 21.2 | 1.1 |
| 3 3 −2 | 1.5992 | 57.59 | 2 | 33.0 | 0.1 | 34.7 | 2.9 |
| 3 1 −4 | 1.5928 | 57.84 | 2 | 263.3 | 3.3 | 122.3 | 35.4 |
| 3 2 4 | 1.5784 | 58.42 | 2 | 170.0 | 1.3 | 37.1 | 3.2 |
| 3 0 4 | 1.5688 | 58.82 | 2 | 210.2 | 2.0 | 73.3 | 12.4 |
| 3 2 −4 | 1.5546 | 59.40 | 2 | 169.8 | 1.3 | 33.0 | 2.5 |
| 3 0 −4 | 1.5476 | 59.70 | 2 | 205.7 | 1.9 | 56.2 | 7.1 |
| 2 −3 0 | 1.5472 | 59.72 | 2 | 241.3 | 2.5 | 83.7 | 15.8 |
| 1 4 4 | 1.5374 | 60.14 | 2 | 231.4 | 2.3 | 92.9 | 19.2 |
| 1 4 −4 | 1.5264 | 60.61 | 2 | 234.3 | 2.3 | 95.5 | 20.1 |
| −2 1 6 | 1.5125 | 61.23 | 2 | 34.1 | 0.0 | 30.1 | 2.0 |
| 0 0 8 | 1.5122 | 61.25 | 2 | 260.4 | 2.8 | 95.2 | 19.6 |
| 0 3 6 | 1.5114 | 61.28 | 2 | 72.5 | 0.2 | 44.4 | 4.3 |
| 0 3 −6 | 1.5069 | 61.49 | 2 | 69.7 | 0.2 | 47.7 | 4.9 |
| 2 −3 2 | 1.5013 | 61.74 | 2 | 82.8 | 0.3 | 25.8 | 1.4 |
| −2 3 2 | 1.4965 | 61.96 | 2 | 83.0 | 0.3 | 22.5 | 1.1 |
| 0 1 8 | 1.4774 | 62.85 | 2 | 184.1 | 1.3 | 23.8 | 1.2 |
| 0 1 −8 | 1.4755 | 62.94 | 2 | 190.6 | 1.4 | 25.5 | 1.4 |
| 2 4 4 | 1.4712 | 63.14 | 2 | 37.0 | 0.1 | 30.8 | 2.0 |
| 3 3 4 | 1.4691 | 63.25 | 2 | 193.8 | 1.4 | 23.6 | 1.2 |
| 3 0 5 | 1.4642 | 63.48 | 2 | 27.4 | 0.0 | 25.5 | 1.3 |
| 1 0 8 | 1.4630 | 63.54 | 2 | 70.4 | 0.2 | 57.2 | 6.7 |
| 2 4 −4 | 1.4559 | 63.89 | 2 | 26.8 | 0.0 | 28.3 | 1.6 |
| 3 −1 4 | 1.4538 | 63.99 | 2 | 149.0 | 0.8 | 59.8 | 7.3 |
| 1 0 −8 | 1.4515 | 64.11 | 2 | 70.5 | 0.2 | 52.5 | 5.6 |
| 3 3 −4 | 1.4490 | 64.23 | 2 | 189.7 | 1.3 | 9.3 | 0.2 |
| 2 3 6 | 1.4487 | 64.25 | 2 | 38.1 | 0.1 | 23.1 | 1.1 |
| 1 1 −8 | 1.4409 | 64.63 | 2 | 60.8 | 0.1 | 23.3 | 1.1 |
| −3 1 4 | 1.4378 | 64.79 | 2 | 149.4 | 0.8 | 59.2 | 7.0 |
| 3 4 2 | 1.4293 | 65.22 | 2 | 44.6 | 0.1 | 53.4 | 5.6 |
| 2 3 −6 | 1.4281 | 65.28 | 2 | 42.8 | 0.1 | 29.9 | 1.8 |
| 3 4 −2 | 1.4195 | 65.73 | 2 | 43.7 | 0.1 | 47.8 | 4.5 |
| 4 1 0 | 1.4152 | 65.95 | 2 | 229.9 | 1.9 | 95.6 | 17.8 |
| 1 −1 8 | 1.4082 | 66.32 | 2 | 30.5 | 0.0 | 32.1 | 2.0 |
| −1 1 8 | 1.3995 | 66.79 | 2 | 37.2 | 0.0 | 26.9 | 1.4 |
| 2 −2 6 | 1.3845 | 67.61 | 2 | 55.8 | 0.1 | 33.4 | 2.1 |
| 1 2 8 | 1.3844 | 67.62 | 2 | 24.2 | 0.0 | 41.7 | 3.3 |
| 4 2 2 | 1.3777 | 67.99 | 2 | 12.6 | 0.0 | 25.2 | 1.2 |
| −2 2 6 | 1.3722 | 68.30 | 2 | 58.8 | 0.1 | 47.1 | 4.1 |
| 1 2 −8 | 1.3715 | 68.34 | 2 | 23.2 | 0.0 | 34.2 | 2.2 |

### Limits

As a test, six supercells were drawn from the harmonic phonons' own distribution of displacements, with zero-point motion. This is the rms force that the harmonic constants miss in them, as a share of the whole, at the first of 100, 300 and 600 K where it passes 40%. A large share need not shift an element's mean frequency much.

| T (K) | All atoms of S33 | H | Li | O | Ag |
| --- | --- | --- | --- | --- | --- |
| 100 | 48% | 49% | 29% | 48% | 20% |

Texture, absorption, anomalous scattering and diffuse scattering are left out. In S33 48% of the rms force at 100 K isn't harmonic, so its values at that temperature and above are rough. No separate long-range electric term is added to the phonons, so the splitting of longitudinal from transverse optical modes is missing at Γ and rough near it. Ordinary hydrogen gives neutrons a large incoherent background, and the deuteride's strengths would differ.

## Local structure and the atoms' vibrations of polymorph S33

The phonons here are calculated in the learned interatomic potential that was used for the structure search.

Total scattering and X-ray absorption fine structure see distances between atoms, blurred by vibration. Neighbours tend to move together, so the blur is less than their separate motions would give. For two atoms joined by the unit vector d, the mean square relative displacement is σ² = d·U₁·d + d·U₂·d − 2⟨(d·u₁)(d·u₂)⟩, where U is an atom's own mean square displacement and the last term is summed over all the phonons with their phases.

### Polymorph S33

The phonons are the learned potential's, from a supercell of 576 atoms and a mesh of 10×8×4 wave vectors. Distances are those of its static structure, with no thermal expansion.

#### Near contacts

Each row is a set of contacts that symmetry makes equal, in the first shell of its two elements. Two elements are listed if their shortest distance is within 1.25 times the larger of their nearest-neighbour distances. A shell ends at the widest gap in their distances that begins within 1.35 times the shortest. σ² is in Å². The last column is the share of the two atoms' separate motion at 300 K that their moving together removes.

| Pair | Length (Å) | In the primitive cell | σ² at 20 K | σ² at 100 K | σ² at 200 K | σ² at 300 K | σ² at 450 K | σ² at 600 K | Correlation |
| --- | --- | --- | --- | --- | --- | --- | --- | --- | --- |
| Li–H | 2.180 | 1 | 0.0226 | 0.0229 | 0.0241 | 0.0263 | 0.0310 | 0.0368 | 41% |
| Li–H | 2.231 | 1 | 0.0202 | 0.0204 | 0.0213 | 0.0230 | 0.0267 | 0.0313 | 49% |
| Li–H | 2.244 | 1 | 0.0203 | 0.0206 | 0.0216 | 0.0234 | 0.0273 | 0.0321 | 49% |
| Li–H | 2.245 | 1 | 0.0197 | 0.0200 | 0.0210 | 0.0227 | 0.0264 | 0.0310 | 51% |
| Li–H | 2.254 | 1 | 0.0197 | 0.0199 | 0.0210 | 0.0227 | 0.0265 | 0.0311 | 49% |
| Li–H | 2.256 | 1 | 0.0204 | 0.0208 | 0.0223 | 0.0246 | 0.0292 | 0.0347 | 43% |
| Li–H | 2.258 | 1 | 0.0226 | 0.0229 | 0.0243 | 0.0268 | 0.0319 | 0.0382 | 45% |
| Li–H | 2.258 | 1 | 0.0212 | 0.0217 | 0.0235 | 0.0261 | 0.0313 | 0.0374 | 45% |
| Li–H | 2.259 | 1 | 0.0217 | 0.0221 | 0.0238 | 0.0265 | 0.0317 | 0.0379 | 46% |
| Li–H | 2.266 | 1 | 0.0201 | 0.0205 | 0.0217 | 0.0237 | 0.0278 | 0.0328 | 47% |
| Li–H | 2.278 | 1 | 0.0216 | 0.0221 | 0.0238 | 0.0266 | 0.0320 | 0.0383 | 47% |
| Li–H | 2.282 | 1 | 0.0201 | 0.0204 | 0.0215 | 0.0234 | 0.0273 | 0.0322 | 48% |
| Li–H | 2.287 | 1 | 0.0221 | 0.0228 | 0.0249 | 0.0280 | 0.0341 | 0.0411 | 48% |
| Li–H | 2.289 | 1 | 0.0217 | 0.0222 | 0.0241 | 0.0269 | 0.0325 | 0.0390 | 45% |
| Li–H | 2.295 | 1 | 0.0222 | 0.0228 | 0.0249 | 0.0280 | 0.0340 | 0.0410 | 47% |
| Li–H | 2.299 | 1 | 0.0200 | 0.0203 | 0.0214 | 0.0233 | 0.0273 | 0.0323 | 50% |
| Li–H | 2.365 | 1 | 0.0213 | 0.0218 | 0.0236 | 0.0266 | 0.0323 | 0.0389 | 43% |
| Li–H | 2.413 | 1 | 0.0188 | 0.0200 | 0.0234 | 0.0279 | 0.0358 | 0.0444 | 32% |
| Li–H | 2.417 | 1 | 0.0231 | 0.0234 | 0.0250 | 0.0279 | 0.0340 | 0.0411 | 45% |
| Li–H | 2.420 | 1 | 0.0245 | 0.0250 | 0.0272 | 0.0311 | 0.0387 | 0.0473 | 47% |
| Li–H | 2.424 | 1 | 0.0219 | 0.0222 | 0.0237 | 0.0266 | 0.0326 | 0.0396 | 54% |
| Li–H | 2.438 | 1 | 0.0237 | 0.0240 | 0.0258 | 0.0292 | 0.0359 | 0.0437 | 45% |
| Li–H | 2.449 | 1 | 0.0238 | 0.0244 | 0.0266 | 0.0305 | 0.0381 | 0.0467 | 46% |
| Li–H | 2.461 | 1 | 0.0226 | 0.0229 | 0.0245 | 0.0277 | 0.0341 | 0.0415 | 52% |
| Li–H | 2.465 | 1 | 0.0245 | 0.0250 | 0.0272 | 0.0312 | 0.0389 | 0.0477 | 47% |
| Li–H | 2.504 | 1 | 0.0251 | 0.0261 | 0.0296 | 0.0349 | 0.0447 | 0.0557 | 49% |
| Li–H | 2.580 | 1 | 0.0258 | 0.0277 | 0.0331 | 0.0402 | 0.0525 | 0.0659 | 23% |
| Li–H | 2.612 | 1 | 0.0181 | 0.0195 | 0.0228 | 0.0272 | 0.0346 | 0.0426 | 25% |
| Li–H | 2.622 | 1 | 0.0189 | 0.0207 | 0.0246 | 0.0295 | 0.0380 | 0.0471 | 21% |
| Li–H | 2.649 | 1 | 0.0188 | 0.0206 | 0.0247 | 0.0298 | 0.0384 | 0.0477 | 21% |
| Li–H | 2.650 | 1 | 0.0304 | 0.0336 | 0.0418 | 0.0521 | 0.0696 | 0.0884 | 17% |
| Li–H | 2.655 | 1 | 0.0189 | 0.0208 | 0.0252 | 0.0305 | 0.0395 | 0.0491 | 19% |
| Li–H | 2.656 | 1 | 0.0188 | 0.0207 | 0.0250 | 0.0302 | 0.0390 | 0.0485 | 20% |
| Li–H | 2.656 | 1 | 0.0160 | 0.0166 | 0.0185 | 0.0211 | 0.0260 | 0.0315 | 48% |
| Li–H | 2.659 | 1 | 0.0157 | 0.0164 | 0.0181 | 0.0206 | 0.0253 | 0.0305 | 51% |
| Li–H | 2.660 | 1 | 0.0180 | 0.0193 | 0.0227 | 0.0271 | 0.0347 | 0.0428 | 24% |
| Li–H | 2.662 | 1 | 0.0153 | 0.0159 | 0.0175 | 0.0199 | 0.0243 | 0.0293 | 50% |
| Li–H | 2.665 | 1 | 0.0182 | 0.0198 | 0.0236 | 0.0283 | 0.0363 | 0.0450 | 23% |
| Li–H | 2.674 | 1 | 0.0151 | 0.0153 | 0.0162 | 0.0179 | 0.0214 | 0.0254 | 52% |
| Li–H | 2.677 | 1 | 0.0154 | 0.0159 | 0.0174 | 0.0196 | 0.0239 | 0.0287 | 51% |
| Li–H | 2.686 | 1 | 0.0195 | 0.0212 | 0.0253 | 0.0306 | 0.0397 | 0.0495 | 21% |
| Li–H | 2.693 | 1 | 0.0356 | 0.0417 | 0.0551 | 0.0711 | 0.0976 | 0.1254 | 8% |
| Li–H | 2.702 | 1 | 0.0342 | 0.0394 | 0.0513 | 0.0657 | 0.0896 | 0.1148 | 11% |
| Li–H | 2.721 | 1 | 0.0163 | 0.0168 | 0.0185 | 0.0211 | 0.0261 | 0.0316 | 49% |
| Li–H | 2.734 | 1 | 0.0191 | 0.0211 | 0.0255 | 0.0310 | 0.0402 | 0.0501 | 22% |
| Li–H | 2.735 | 1 | 0.0147 | 0.0150 | 0.0161 | 0.0181 | 0.0219 | 0.0262 | 53% |
| Li–H | 2.737 | 1 | 0.0335 | 0.0396 | 0.0528 | 0.0684 | 0.0940 | 0.1208 | 9% |
| Li–H | 2.775 | 1 | 0.0413 | 0.0502 | 0.0689 | 0.0909 | 0.1267 | 0.1640 | 5% |
| Li–H | 2.854 | 1 | 0.0290 | 0.0337 | 0.0432 | 0.0547 | 0.0737 | 0.0939 | 16% |
| Li–H | 2.865 | 1 | 0.0290 | 0.0331 | 0.0416 | 0.0520 | 0.0694 | 0.0880 | 13% |
| Li–H | 2.916 | 1 | 0.0299 | 0.0343 | 0.0433 | 0.0542 | 0.0725 | 0.0921 | 12% |
| Li–H | 2.926 | 1 | 0.0291 | 0.0329 | 0.0410 | 0.0509 | 0.0678 | 0.0859 | 14% |
| H–O | 0.964 | 1 | 0.0047 | 0.0047 | 0.0047 | 0.0047 | 0.0047 | 0.0047 | 87% |
| H–O | 0.965 | 1 | 0.0047 | 0.0047 | 0.0047 | 0.0047 | 0.0047 | 0.0047 | 87% |
| H–O | 0.966 | 1 | 0.0047 | 0.0047 | 0.0047 | 0.0048 | 0.0048 | 0.0048 | 89% |
| H–O | 0.966 | 1 | 0.0047 | 0.0047 | 0.0047 | 0.0048 | 0.0048 | 0.0048 | 88% |
| H–O | 0.966 | 1 | 0.0047 | 0.0047 | 0.0047 | 0.0047 | 0.0047 | 0.0047 | 88% |
| H–O | 0.967 | 1 | 0.0048 | 0.0048 | 0.0048 | 0.0048 | 0.0048 | 0.0048 | 88% |
| H–O | 0.969 | 1 | 0.0049 | 0.0049 | 0.0049 | 0.0049 | 0.0049 | 0.0049 | 89% |
| H–O | 0.970 | 1 | 0.0049 | 0.0049 | 0.0049 | 0.0049 | 0.0049 | 0.0049 | 88% |
| H–O | 0.973 | 1 | 0.0050 | 0.0050 | 0.0050 | 0.0050 | 0.0050 | 0.0050 | 87% |
| H–O | 0.973 | 1 | 0.0050 | 0.0050 | 0.0050 | 0.0050 | 0.0050 | 0.0050 | 88% |
| H–O | 0.974 | 1 | 0.0050 | 0.0050 | 0.0050 | 0.0050 | 0.0050 | 0.0050 | 86% |
| H–O | 0.975 | 1 | 0.0050 | 0.0050 | 0.0050 | 0.0050 | 0.0050 | 0.0050 | 86% |
| H–O | 0.975 | 1 | 0.0051 | 0.0051 | 0.0051 | 0.0051 | 0.0051 | 0.0051 | 86% |
| H–O | 0.975 | 1 | 0.0050 | 0.0050 | 0.0050 | 0.0050 | 0.0050 | 0.0050 | 84% |
| H–O | 0.976 | 1 | 0.0051 | 0.0051 | 0.0051 | 0.0051 | 0.0051 | 0.0051 | 87% |
| H–O | 0.976 | 1 | 0.0051 | 0.0051 | 0.0051 | 0.0051 | 0.0051 | 0.0051 | 84% |
| Ag–H | 2.408 | 1 | 0.0148 | 0.0149 | 0.0153 | 0.0161 | 0.0179 | 0.0203 | 57% |
| Ag–H | 2.428 | 1 | 0.0149 | 0.0150 | 0.0154 | 0.0161 | 0.0179 | 0.0204 | 57% |
| Ag–H | 2.446 | 1 | 0.0155 | 0.0156 | 0.0160 | 0.0167 | 0.0188 | 0.0214 | 57% |
| Ag–H | 2.453 | 1 | 0.0153 | 0.0154 | 0.0158 | 0.0166 | 0.0186 | 0.0213 | 57% |
| Ag–H | 2.465 | 1 | 0.0155 | 0.0156 | 0.0160 | 0.0169 | 0.0190 | 0.0218 | 58% |
| Ag–H | 2.470 | 1 | 0.0155 | 0.0156 | 0.0160 | 0.0169 | 0.0190 | 0.0219 | 57% |
| Ag–H | 2.470 | 1 | 0.0140 | 0.0142 | 0.0146 | 0.0153 | 0.0170 | 0.0193 | 53% |
| Ag–H | 2.472 | 1 | 0.0156 | 0.0157 | 0.0162 | 0.0170 | 0.0192 | 0.0221 | 57% |
| Ag–H | 2.475 | 1 | 0.0141 | 0.0143 | 0.0147 | 0.0155 | 0.0173 | 0.0197 | 54% |
| Ag–H | 2.477 | 1 | 0.0157 | 0.0158 | 0.0162 | 0.0171 | 0.0194 | 0.0223 | 57% |
| Ag–H | 2.489 | 1 | 0.0138 | 0.0139 | 0.0144 | 0.0152 | 0.0171 | 0.0194 | 55% |
| Ag–H | 2.489 | 1 | 0.0139 | 0.0141 | 0.0146 | 0.0153 | 0.0172 | 0.0195 | 55% |
| Ag–H | 2.490 | 1 | 0.0137 | 0.0139 | 0.0144 | 0.0152 | 0.0171 | 0.0194 | 55% |
| Ag–H | 2.492 | 1 | 0.0151 | 0.0152 | 0.0155 | 0.0163 | 0.0183 | 0.0210 | 56% |
| Ag–H | 2.499 | 1 | 0.0138 | 0.0140 | 0.0145 | 0.0153 | 0.0172 | 0.0195 | 54% |
| Ag–H | 2.503 | 1 | 0.0139 | 0.0141 | 0.0146 | 0.0154 | 0.0172 | 0.0196 | 54% |
| Li–O | 1.875 | 1 | 0.0064 | 0.0065 | 0.0069 | 0.0079 | 0.0099 | 0.0121 | 77% |
| Li–O | 1.884 | 1 | 0.0067 | 0.0068 | 0.0074 | 0.0085 | 0.0108 | 0.0133 | 71% |
| Li–O | 1.892 | 1 | 0.0069 | 0.0070 | 0.0076 | 0.0088 | 0.0111 | 0.0138 | 70% |
| Li–O | 1.895 | 1 | 0.0069 | 0.0070 | 0.0076 | 0.0089 | 0.0113 | 0.0140 | 71% |
| Li–O | 1.897 | 1 | 0.0069 | 0.0070 | 0.0076 | 0.0089 | 0.0113 | 0.0141 | 71% |
| Li–O | 1.898 | 1 | 0.0070 | 0.0071 | 0.0077 | 0.0090 | 0.0114 | 0.0143 | 71% |
| Li–O | 1.905 | 1 | 0.0071 | 0.0072 | 0.0080 | 0.0093 | 0.0119 | 0.0149 | 69% |
| Li–O | 1.938 | 1 | 0.0076 | 0.0078 | 0.0086 | 0.0102 | 0.0133 | 0.0167 | 73% |
| Li–O | 1.939 | 1 | 0.0078 | 0.0080 | 0.0089 | 0.0106 | 0.0139 | 0.0175 | 66% |
| Li–O | 1.940 | 1 | 0.0076 | 0.0077 | 0.0085 | 0.0100 | 0.0129 | 0.0162 | 70% |
| Li–O | 1.942 | 1 | 0.0077 | 0.0079 | 0.0088 | 0.0105 | 0.0137 | 0.0172 | 73% |
| Li–O | 1.944 | 1 | 0.0078 | 0.0079 | 0.0087 | 0.0103 | 0.0135 | 0.0169 | 73% |
| Li–O | 1.947 | 1 | 0.0078 | 0.0080 | 0.0089 | 0.0106 | 0.0138 | 0.0174 | 71% |
| Li–O | 1.950 | 1 | 0.0078 | 0.0080 | 0.0090 | 0.0107 | 0.0140 | 0.0177 | 71% |
| Li–O | 1.958 | 1 | 0.0080 | 0.0081 | 0.0090 | 0.0107 | 0.0140 | 0.0177 | 64% |
| Li–O | 1.958 | 1 | 0.0080 | 0.0082 | 0.0091 | 0.0109 | 0.0143 | 0.0181 | 70% |
| Li–O | 1.961 | 1 | 0.0079 | 0.0081 | 0.0091 | 0.0109 | 0.0143 | 0.0180 | 68% |
| Li–O | 1.966 | 1 | 0.0077 | 0.0080 | 0.0091 | 0.0109 | 0.0143 | 0.0181 | 58% |
| Li–O | 1.969 | 1 | 0.0084 | 0.0085 | 0.0096 | 0.0115 | 0.0152 | 0.0192 | 65% |
| Li–O | 1.971 | 1 | 0.0084 | 0.0085 | 0.0096 | 0.0116 | 0.0154 | 0.0194 | 65% |
| Li–O | 1.973 | 1 | 0.0085 | 0.0086 | 0.0097 | 0.0117 | 0.0155 | 0.0196 | 62% |
| Li–O | 1.973 | 1 | 0.0079 | 0.0082 | 0.0094 | 0.0113 | 0.0149 | 0.0188 | 55% |
| Li–O | 1.977 | 1 | 0.0079 | 0.0082 | 0.0094 | 0.0114 | 0.0150 | 0.0190 | 56% |
| Li–O | 1.978 | 1 | 0.0079 | 0.0082 | 0.0094 | 0.0114 | 0.0150 | 0.0190 | 55% |
| Li–O | 1.980 | 1 | 0.0081 | 0.0084 | 0.0097 | 0.0118 | 0.0157 | 0.0198 | 54% |
| Li–O | 1.987 | 1 | 0.0081 | 0.0084 | 0.0097 | 0.0118 | 0.0156 | 0.0198 | 56% |
| Li–O | 1.988 | 1 | 0.0081 | 0.0085 | 0.0099 | 0.0121 | 0.0160 | 0.0204 | 54% |
| Li–O | 1.989 | 1 | 0.0087 | 0.0089 | 0.0101 | 0.0123 | 0.0163 | 0.0207 | 61% |
| Li–O | 1.989 | 1 | 0.0087 | 0.0089 | 0.0101 | 0.0122 | 0.0162 | 0.0206 | 60% |
| Li–O | 1.991 | 1 | 0.0089 | 0.0090 | 0.0104 | 0.0127 | 0.0169 | 0.0215 | 62% |
| Li–O | 1.992 | 1 | 0.0081 | 0.0085 | 0.0098 | 0.0120 | 0.0159 | 0.0201 | 55% |
| Li–O | 2.002 | 1 | 0.0091 | 0.0093 | 0.0107 | 0.0131 | 0.0176 | 0.0224 | 60% |
| Ag–O | 2.068 | 1 | 0.0026 | 0.0026 | 0.0028 | 0.0033 | 0.0043 | 0.0053 | 86% |
| Ag–O | 2.075 | 1 | 0.0026 | 0.0027 | 0.0029 | 0.0034 | 0.0045 | 0.0056 | 85% |
| Ag–O | 2.077 | 1 | 0.0027 | 0.0027 | 0.0030 | 0.0035 | 0.0045 | 0.0056 | 85% |
| Ag–O | 2.079 | 1 | 0.0027 | 0.0027 | 0.0030 | 0.0035 | 0.0045 | 0.0057 | 84% |
| Ag–O | 2.079 | 1 | 0.0026 | 0.0027 | 0.0029 | 0.0035 | 0.0045 | 0.0056 | 84% |
| Ag–O | 2.080 | 1 | 0.0027 | 0.0027 | 0.0029 | 0.0035 | 0.0045 | 0.0056 | 84% |
| Ag–O | 2.080 | 1 | 0.0027 | 0.0027 | 0.0030 | 0.0035 | 0.0045 | 0.0057 | 84% |
| Ag–O | 2.086 | 1 | 0.0026 | 0.0027 | 0.0030 | 0.0035 | 0.0046 | 0.0057 | 84% |
| Ag–O | 2.090 | 1 | 0.0026 | 0.0027 | 0.0030 | 0.0035 | 0.0046 | 0.0058 | 83% |
| Ag–O | 2.090 | 1 | 0.0026 | 0.0027 | 0.0030 | 0.0036 | 0.0046 | 0.0058 | 84% |
| Ag–O | 2.090 | 1 | 0.0027 | 0.0028 | 0.0031 | 0.0037 | 0.0048 | 0.0060 | 84% |
| Ag–O | 2.091 | 1 | 0.0026 | 0.0027 | 0.0030 | 0.0035 | 0.0046 | 0.0058 | 83% |
| Ag–O | 2.092 | 1 | 0.0026 | 0.0027 | 0.0030 | 0.0036 | 0.0047 | 0.0059 | 83% |
| Ag–O | 2.092 | 1 | 0.0027 | 0.0027 | 0.0030 | 0.0036 | 0.0047 | 0.0059 | 84% |
| Ag–O | 2.095 | 1 | 0.0027 | 0.0027 | 0.0031 | 0.0036 | 0.0047 | 0.0059 | 83% |
| Ag–O | 2.098 | 1 | 0.0027 | 0.0028 | 0.0031 | 0.0037 | 0.0048 | 0.0060 | 83% |

Where a shell is narrow, a measurement sees its thermal σ² and the static variance of its lengths added together. By kind, and split at any gap of over 0.2 Å, these are:

| Pair | Contacts in the primitive cell | Mean length (Å) | Static variance (Å²) | Thermal σ² at 20 K (Å²) | At 300 K | Range of lengths (Å) | Range of σ² at 300 K |
| --- | --- | --- | --- | --- | --- | --- | --- |
| Li–H | 52 | 2.518 | 0.0441 | 0.0223 | 0.0327 | 2.180 to 2.926 | 0.0179 to 0.0909 |
| H–O | 16 | 0.971 | 0.0000 | 0.0049 | 0.0049 | 0.964 to 0.976 | 0.0047 to 0.0051 |
| Ag–H | 16 | 2.470 | 0.0006 | 0.0147 | 0.0161 | 2.408 to 2.503 | 0.0152 to 0.0171 |
| Li–O | 32 | 1.952 | 0.0013 | 0.0078 | 0.0108 | 1.875 to 2.002 | 0.0079 to 0.0131 |
| Ag–O | 16 | 2.085 | 0.0001 | 0.0027 | 0.0035 | 2.068 to 2.098 | 0.0033 to 0.0037 |

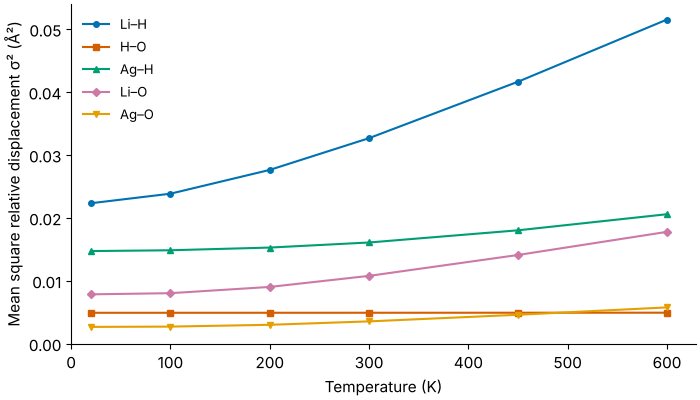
The mean σ² of each kind of near contact in S33. A stiff bond has a small value that rises slowly.

#### Pair distribution

Every pair within 13.5 Å adds a Gaussian of variance σ² at its distance. With ρᵢⱼ(r) the pairs of two elements per Å and per atom, each counted from both of its atoms, ρ the atoms per Å³ and w an element's weight, G(r) = Σ wᵢ·wⱼ·ρᵢⱼ(r)/(⟨w⟩²·r) − 4πr·ρ. Here ρ = 1/9.518. For X-rays w is taken as the atomic number, and for neutrons it is the natural element's scattering length in pymatgen's table. That length is negative for H and Li, whose pairs with the other elements give negative peaks. At 300 K, in 1/Å²:

| r (Å) | X-rays | neutrons |
| --- | --- | --- |
| 1.20 | −1.58 | −1.76 |
| 1.30 | −1.72 | −1.70 |
| 1.40 | −1.85 | −1.81 |
| 1.50 | −1.98 | −1.95 |
| 1.60 | −2.10 | −2.50 |
| 1.70 | −2.19 | −4.77 |
| 1.80 | −2.14 | −11.64 |
| 1.90 | −1.97 | −19.45 |
| 2.00 | 0.19 | −2.54 |
| 2.10 | 3.44 | 29.71 |
| 2.20 | −1.84 | 2.57 |
| 2.30 | −2.83 | −5.27 |
| 2.40 | −2.82 | −10.87 |
| 2.50 | −2.89 | −14.15 |
| 2.60 | −3.00 | −13.15 |
| 2.70 | −2.63 | −10.49 |
| 2.80 | −0.57 | −5.34 |
| 2.90 | 3.89 | 4.99 |
| 3.00 | 8.22 | 16.13 |
| 3.10 | 9.12 | 20.01 |
| 3.20 | 7.46 | 19.16 |
| 3.30 | 5.27 | 18.47 |
| 3.40 | 3.07 | 16.23 |
| 3.50 | 1.26 | 12.76 |
| 3.60 | 0.42 | 11.35 |
| 3.70 | 0.29 | 10.79 |
| 3.80 | 0.04 | 7.07 |
| 3.90 | −0.59 | 0.54 |
| 4.00 | −1.37 | −3.98 |
| 4.10 | −2.28 | −3.27 |
| 4.20 | −3.35 | −6.11 |
| 4.30 | −4.28 | −15.91 |
| 4.40 | −4.71 | −22.32 |
| 4.50 | −4.80 | −24.87 |
| 4.60 | −4.64 | −24.39 |
| 4.70 | −4.26 | −21.70 |
| 4.80 | −3.70 | −18.09 |
| 4.90 | −2.48 | −11.49 |
| 5.00 | −0.64 | −1.81 |
| 5.10 | 0.72 | 5.22 |
| 5.20 | 1.23 | 7.21 |
| 5.30 | 1.32 | 6.80 |
| 5.40 | 1.24 | 7.15 |
| 5.50 | 1.17 | 9.60 |
| 5.60 | 1.17 | 11.93 |
| 5.70 | 1.06 | 10.88 |
| 5.80 | 0.84 | 7.04 |
| 5.90 | 0.69 | 3.63 |
| 6.00 | 0.32 | 1.32 |
| 6.10 | −0.30 | −0.50 |
| 6.20 | −0.46 | −0.28 |
| 6.30 | 0.12 | 2.88 |
| 6.40 | 0.76 | 6.55 |
| 6.50 | 0.87 | 7.81 |
| 6.60 | 0.58 | 6.27 |
| 6.70 | 0.13 | 3.36 |
| 6.80 | 0.06 | 1.28 |
| 6.90 | 0.96 | 1.10 |
| 7.00 | 1.39 | −0.90 |
| 7.10 | −0.46 | −8.59 |
| 7.20 | −3.36 | −18.21 |
| 7.30 | −4.97 | −23.36 |
| 7.40 | −4.91 | −22.90 |
| 7.50 | −4.11 | −18.93 |
| 7.60 | −3.00 | −12.67 |
| 7.70 | −1.23 | −4.76 |
| 7.80 | 1.22 | 2.87 |
| 7.90 | 3.47 | 8.08 |
| 8.00 | 4.68 | 10.84 |

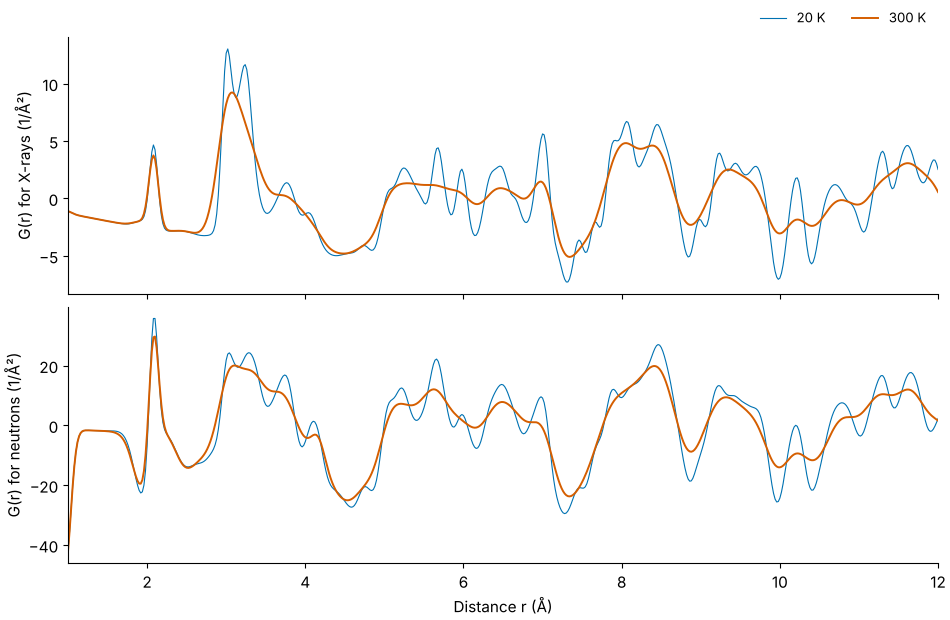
The reduced pair distribution function of S33 at 20 and 300 K, weighted for X-rays and for neutrons. The peaks' widths come from harmonic vibration alone, with no instrument's blur.

#### Kinetic energies and isotopes

An atom's kinetic energy K is half of its share of every mode's energy, and its mean force constant is its mass times its mean square angular frequency. K exceeds the classical 3kT/2 by an amount that, when hot, goes as the force constant over the mass, so among one element's sites the stiffest draws the heavy isotopes most. Modes too soft to count elsewhere are given their classical energy here. For a nominal isotope one unit heavier than the element's mean mass m, whether or not it has one, ln β = (K/kT − 3/2)/(m + 1), to first order in the mass. For the first site below at 300 K that is (163.542/25.852 − 1.5)/(1.01 + 1) = 2403.43×10⁻³. Between two phases at equilibrium the difference of their 1000 ln β is the vibrational part of the fractionation, per thousand. In the heaviest elements the nucleus's size matters more.

| Element | Atoms | Nearest neighbour (Å) | K at 20 K (meV) | K at 300 K | K at 600 K | Force constant (N/m) | 1000 ln β at 300 K | At 600 K |
| --- | --- | --- | --- | --- | --- | --- | --- | --- |
| H | 1 | 0.975 | 161.355 | 163.542 | 176.954 | 270 | 2403.43 | 957.39 |
| H | 1 | 0.966 | 155.687 | 159.810 | 176.598 | 286 | 2331.55 | 953.96 |
| H | 1 | 0.967 | 156.766 | 160.523 | 176.787 | 284 | 2345.27 | 955.78 |
| H | 1 | 0.975 | 161.655 | 163.729 | 176.848 | 267 | 2407.03 | 956.37 |
| H | 1 | 0.966 | 155.716 | 159.849 | 176.630 | 286 | 2332.30 | 954.27 |
| H | 1 | 0.976 | 162.081 | 164.079 | 176.955 | 266 | 2413.78 | 957.40 |
| H | 1 | 0.974 | 161.244 | 163.446 | 176.985 | 271 | 2401.57 | 957.69 |
| H | 1 | 0.966 | 155.532 | 159.738 | 176.645 | 287 | 2330.15 | 954.42 |
| H | 1 | 0.973 | 161.244 | 163.478 | 177.106 | 272 | 2402.20 | 958.86 |
| H | 1 | 0.969 | 159.743 | 162.638 | 177.552 | 281 | 2386.02 | 963.16 |
| H | 1 | 0.965 | 154.795 | 159.444 | 176.669 | 288 | 2324.48 | 954.65 |
| H | 1 | 0.975 | 161.370 | 163.568 | 176.998 | 270 | 2403.94 | 957.82 |
| H | 1 | 0.970 | 158.445 | 161.649 | 176.946 | 280 | 2366.95 | 957.31 |
| H | 1 | 0.964 | 154.864 | 159.112 | 176.332 | 288 | 2318.08 | 951.40 |
| H | 1 | 0.976 | 161.191 | 163.313 | 176.490 | 266 | 2399.03 | 952.92 |
| H | 1 | 0.973 | 162.077 | 164.577 | 178.278 | 276 | 2423.38 | 970.15 |
| Li | 1 | 1.898 | 39.942 | 52.539 | 84.918 | 83 | 67.04 | 17.93 |
| Li | 1 | 1.895 | 39.473 | 52.256 | 84.764 | 81 | 65.66 | 17.56 |
| Li | 1 | 1.892 | 40.799 | 53.067 | 85.217 | 87 | 69.61 | 18.66 |
| Li | 1 | 1.897 | 40.192 | 52.706 | 85.023 | 84 | 67.85 | 18.19 |
| Li | 1 | 1.905 | 39.293 | 52.073 | 84.653 | 80 | 64.77 | 17.29 |
| Li | 1 | 1.939 | 38.281 | 51.420 | 84.288 | 76 | 61.59 | 16.40 |
| Li | 1 | 1.884 | 39.612 | 52.399 | 84.856 | 83 | 66.36 | 17.78 |
| Li | 1 | 1.875 | 41.094 | 53.395 | 85.418 | 89 | 71.21 | 19.15 |
| O | 1 | 0.966 | 35.932 | 53.422 | 87.397 | 374 | 33.32 | 11.20 |
| O | 1 | 0.976 | 36.854 | 53.874 | 87.580 | 366 | 34.35 | 11.40 |
| O | 1 | 0.967 | 35.971 | 53.417 | 87.378 | 372 | 33.31 | 11.18 |
| O | 1 | 0.975 | 37.229 | 53.925 | 87.613 | 369 | 34.47 | 11.44 |
| O | 1 | 0.973 | 36.556 | 53.779 | 87.566 | 370 | 34.14 | 11.39 |
| O | 1 | 0.966 | 36.389 | 53.612 | 87.494 | 377 | 33.76 | 11.31 |
| O | 1 | 0.974 | 36.464 | 53.671 | 87.499 | 368 | 33.89 | 11.31 |
| O | 1 | 0.966 | 36.373 | 53.559 | 87.468 | 377 | 33.64 | 11.28 |
| O | 1 | 0.970 | 35.920 | 53.356 | 87.318 | 366 | 33.17 | 11.11 |
| O | 1 | 0.964 | 37.323 | 54.218 | 87.870 | 391 | 35.13 | 11.74 |
| O | 1 | 0.965 | 36.387 | 53.606 | 87.499 | 378 | 33.74 | 11.31 |
| O | 1 | 0.975 | 36.867 | 53.895 | 87.601 | 367 | 34.40 | 11.43 |
| O | 1 | 0.975 | 36.075 | 53.451 | 87.368 | 363 | 33.39 | 11.16 |
| O | 1 | 0.969 | 36.085 | 53.386 | 87.341 | 368 | 33.24 | 11.13 |
| O | 1 | 0.976 | 36.418 | 53.470 | 87.356 | 360 | 33.43 | 11.15 |
| O | 1 | 0.973 | 36.079 | 53.274 | 87.225 | 358 | 32.99 | 11.00 |
| Ag | 1 | 2.080 | 10.065 | 40.378 | 78.395 | 146 | 0.57 | 0.15 |
| Ag | 1 | 2.079 | 10.126 | 40.399 | 78.407 | 148 | 0.58 | 0.15 |
| Ag | 1 | 2.080 | 10.088 | 40.397 | 78.407 | 148 | 0.58 | 0.15 |
| Ag | 1 | 2.077 | 10.091 | 40.397 | 78.406 | 148 | 0.58 | 0.15 |
| Ag | 1 | 2.090 | 9.981 | 40.356 | 78.384 | 144 | 0.56 | 0.15 |
| Ag | 1 | 2.068 | 10.169 | 40.447 | 78.434 | 153 | 0.59 | 0.16 |
| Ag | 1 | 2.075 | 10.192 | 40.423 | 78.420 | 150 | 0.58 | 0.15 |
| Ag | 1 | 2.079 | 10.048 | 40.385 | 78.400 | 147 | 0.57 | 0.15 |

### Limits

As a test, six supercells were drawn from the harmonic phonons' own distribution of displacements, with zero-point motion. This is the rms force that the harmonic constants miss in them, as a share of the whole, at the first of 100, 300 and 600 K where it passes 40%. A large share need not shift an element's mean frequency much.

| T (K) | All atoms of S33 | H | Li | O | Ag |
| --- | --- | --- | --- | --- | --- |
| 100 | 48% | 49% | 29% | 48% | 20% |

The motion is harmonic, so the peaks are symmetric. These values have no error bar of their own. In S33 48% of the rms force at 100 K isn't harmonic, so its values at that temperature and above are rough. No separate long-range electric term is added to the phonons, so the splitting of longitudinal from transverse optical modes is missing at Γ and rough near it. The Li–H shell has no clear end, as the next distance after 2.926 Å is 3.012 Å. A shell ends at the widest gap in its distances that begins within 1.35 times the shortest. For loose contacts a small change of structure can move that end far, so their counts and means can't be compared between polymorphs. The Li–H contacts stop at 2.926 Å, and the next is at 3.012 Å. The Ag–H contacts stop at 2.503 Å, and the next is at 2.735 Å. Hydrogen's ln β is rough, since it is first order in a mass that doubles.
